# Simulated properties of Mg5V4SeS12, polymorph F1

The nominal charges in Mg5V4SeS12 are Mg +2, V +4, Se -2 and S -2. A structure search gave the polymorphs and their orderings their names. “The learned potential” is the interatomic potential of that search. Our DFT code, like VASP, is a plane-wave DFT code. r²SCAN+EpsX is a hybrid whose share of exact exchange is set by the crystal's calculated ε∞. These logs supplement a report on the compound, whose other calculations supply the inputs that aren't derived here.

F1-1, one ordering of polymorph F1, as relaxed in r²SCAN+rVV10 with no U, in fractional coordinates:
P1; a 6.739, b 6.776, c 11.408, α 73.4, β 82.4, γ 60.3
Mg 0.624 0.632 0.719
Mg 0.855 0.964 0.427
Mg 0.544 0.664 0.369
Mg 0.224 0.341 0.314
Mg 0.222 0.284 0.622
V 0.058 0.515 0.987
V 0.582 0.566 0.001
V 0.510 0.062 0.989
V 0.066 0.086 0.996
Se 0.203 0.893 0.666
S 0.884 0.841 0.089
S 0.901 0.314 0.137
S 0.387 0.821 0.134
S 0.215 0.294 0.842
S 0.219 0.778 0.887
S 0.721 0.275 0.878
S 0.874 0.734 0.279
S 0.849 0.597 0.541
S 0.200 0.991 0.423
S 0.395 0.331 0.111
S 0.723 0.792 0.861
S 0.497 0.311 0.455
Mg has 4 or 5 Se/S at 2.36–2.80 Å; V has 6 S at 2.34–2.50 Å; S–S contacts of 2.08 Å; Se–S contacts of 2.41 Å; V–V contacts of 2.86 Å.
By those neighbours, the Mg polyhedra share corners and edges with one another and form sheets; the V polyhedra share edges with one another and form sheets. All the bonds between cations and anions together form a three-dimensional network.

A calculation below may use another cell or other axes, or relax the structure again.

## Magnetism of Mg5V4SeS12, polymorph F1

These runs look for the magnetic ground state. They fix a Hubbard U, try several fillings of the open shells, and go on to compare spin orders where there are any to compare.

Starting structure, polymorph F1 (state F1-1), as r²SCAN+rVV10 relaxed it
atoms  volume (Å³ an atom)
22     19.702

Our DFT code, linear response in r²SCAN+U, polymorph F1, in a first state, with U in = V 4.0 eV, cell repeated 1×1×1
Crystal: 22 atoms, lattice volume = 433.439 Å³
V (atom 17 and its equivalents): n₀ = 3.5536, χ₀ = -0.4510 eV⁻¹, χ = -0.1475 eV⁻¹, U = 4.546 eV
V (atom 18 and its equivalents): n₀ = 3.5295, χ₀ = -0.3802 eV⁻¹, χ = -0.1415 eV⁻¹, U = 4.426 eV
V (atom 19 and its equivalents): n₀ = 3.5685, χ₀ = -0.4211 eV⁻¹, χ = -0.1487 eV⁻¹, U = 4.336 eV
V (atom 20 and its equivalents): n₀ = 3.6151, χ₀ = -0.4773 eV⁻¹, χ = -0.1508 eV⁻¹, U = 4.515 eV

Our DFT code, linear response in r²SCAN+U, polymorph F1, in the lowest state of the search below, with U in = V 4.46 eV, cell repeated 1×1×1
Crystal: 22 atoms, lattice volume = 433.439 Å³
V (atom 17 and its equivalents): n₀ = 3.5610, χ₀ = -0.4159 eV⁻¹, χ = -0.1517 eV⁻¹, U = 4.184 eV
V (atom 18 and its equivalents): n₀ = 3.5057, χ₀ = -0.3562 eV⁻¹, χ = -0.1406 eV⁻¹, U = 4.305 eV
V (atom 19 and its equivalents): n₀ = 3.5294, χ₀ = -0.4033 eV⁻¹, χ = -0.1496 eV⁻¹, U = 4.204 eV
V (atom 20 and its equivalents): n₀ = 3.5197, χ₀ = -0.3964 eV⁻¹, χ = -0.1411 eV⁻¹, U = 4.558 eV

U by element, polymorph F1. The U used comes from the state before the last search, as the mean over that element's sites, and the last column is how far it moves when recalculated in that search's lowest state
element  U used (eV)  from             change (eV)
V        4.46         linear response  -0.15

Occupation-matrix control in r²SCAN+U, polymorph F1, V with 2 electrons: 12 of 12 starts converged (the shell has 10 high-spin fillings), and the lowest 10 are listed
start               above lowest (eV an ion)  gap (eV)  moments (μB)
↑ xz yz, ↓ none     0.0000                    1.09      S |m| 0.00 to 0.14 V |m| 1.82 to 1.91
↑ xz x2-y2, ↓ none  0.0000                    1.09      S |m| 0.00 to 0.14 V |m| 1.82 to 1.91
↑ yz x2-y2, ↓ none  0.0000                    1.09      S |m| 0.00 to 0.14 V |m| 1.82 to 1.91
↑ x2-y2 xy, ↓ none  0.0000                    1.08      S |m| 0.00 to 0.14 V |m| 1.82 to 1.91
↑ z2 xy, ↓ none     0.0188                    1.09      S |m| 0.00 to 0.12 V |m| 1.81 to 1.92
↑ yz xy, ↓ none     0.0202                    1.17      S |m| 0.00 to 0.13 V |m| 1.76 to 1.89
↑ z2 yz, ↓ none     0.0202                    1.17      S |m| 0.00 to 0.13 V |m| 1.76 to 1.89
↑ z2 x2-y2, ↓ none  0.0202                    1.17      S |m| 0.00 to 0.13 V |m| 1.76 to 1.89
↑ xz xy, ↓ none     0.0266                    1.12      S |m| 0.00 to 0.11 V |m| 1.76 to 1.92
↑ z2 xz, ↓ none     0.0471                    0.77      S |m| 0.00 to 0.13 V |m| 1.80 to 1.98

Our DFT code, U-ramping in r²SCAN+U, polymorph F1 (some columns)
ramp step   1: up U = 0.0000 eV  F+E_penalty+E_count = -37675.04152029 eV  (n_scf = 39, accepted)
ramp step   2: up U = 0.2500 eV  F+E_penalty+E_count = -37674.17242631 eV  (n_scf = 20, accepted)
ramp step   3: up U = 0.5000 eV  F+E_penalty+E_count = -37673.32337494 eV  (n_scf = 21, accepted)
ramp step   4: up U = 1.0000 eV  F+E_penalty+E_count = -37671.67837188 eV  (n_scf = 26, accepted)
ramp step   5: up U = 1.5000 eV  F+E_penalty+E_count = -37670.10910844 eV  (n_scf = 32, rejected: om_jump)
ramp step   6: up U = 1.2500 eV  F+E_penalty+E_count = -37670.88222754 eV  (n_scf = 27, accepted)
ramp step   7: up U = 1.5000 eV  F+E_penalty+E_count = -37670.10910844 eV  (n_scf = 27, rejected: om_jump)
ramp step   8: up U = 1.3750 eV  F+E_penalty+E_count = -37670.49256658 eV  (n_scf = 25, accepted)
ramp step   9: up U = 1.5000 eV  F+E_penalty+E_count = -37670.10910844 eV  (n_scf = 24, accepted)
ramp step  10: up U = 1.7500 eV  F+E_penalty+E_count = -37669.35992747 eV  (n_scf = 26, accepted)
ramp step  11: up U = 2.0000 eV  F+E_penalty+E_count = -37668.63203868 eV  (n_scf = 26, accepted)
ramp step  12: up U = 2.5000 eV  F+E_penalty+E_count = -37667.22997506 eV  (n_scf = 29, accepted)
ramp step  13: up U = 3.0000 eV  F+E_penalty+E_count = -37665.88701007 eV  (n_scf = 30, accepted)
ramp step  14: up U = 3.7500 eV  F+E_penalty+E_count = -37663.96162276 eV  (n_scf = 34, accepted)
(the later steps, up to the full U, are left out; the next table has where the ramp ended)

The routes to the ground state at that U, polymorph F1. Each is named for its start, which the run is free to leave. The fillings tried have the nominal charge's count of electrons, or one within an electron of it. Where none of them beat the state that the search began with, an element's lowest filling is that state's
route                          E (eV)        gap (eV)  moments (μB)
lowest of all                  -37662.22082  1.488     S |m| 0.00 to 0.11 V +1.78,+1.80,+1.78,-1.71
each element's lowest filling  -37662.09757  1.077     S |m| 0.00 to 0.14 V +1.82,+1.83,+1.90,+1.91
Our code's search              -37662.09758  1.088     S |m| 0.00 to 0.14 V +1.82,+1.83,+1.90,+1.91
U-ramping                      -37662.22082  1.488     S |m| 0.00 to 0.11 V +1.78,+1.80,+1.78,-1.71

Unlike fillings after relaxation of the cell and atoms in r²SCAN+U+D4, polymorph F1. The spin orders are calculated on filling 1
state                      atoms  volume (Å³ an atom)  space group  E (eV)        gap (eV)  moments (μB)
filling 1                  22     21.273               P1           -37666.26435  1.675     S |m| 0.00 to 0.13 V +1.92,+1.91,+1.92,+1.92
filling 2 (stopped short)  22     19.702               P1           -37664.4905   1.13      S |m| 0.00 to 0.11 V +1.91,+1.83,+1.80,+1.81
filling 3 (stopped short)  22     20.998               P1           -37663.66204  1.979     V -0.01,+0.01,-0.00,+0.01

The primitive cell to which the supercells and wavevectors below refer, and its spins, polymorph F1
a =   7.0900  -0.0271   0.2525  (Å; length 7.095)
b =   3.4991   6.1056   0.1811  (Å; length 7.040)
c =   2.0043   3.1025  10.8879  (Å; length 11.497)
element  fractional position   moment (μB)
V        0.0518 0.5323 0.9876  +1.92
V        0.5584 0.5367 0.0075  +1.91
V        0.5433 0.0491 0.9866  +1.92
V        0.0485 0.0623 0.9951  +1.92

Collinear spin orders in r²SCAN+U, polymorph F1: the lowest 14 of 42, each against parallel spins in its own supercell (rows of the matrix on the primitive cell)
supercell    spins         above parallel (meV a primitive cell)  gap (eV)
101/010/002  udduduud      -8.928                                 1.84
200/010/001  uududdud      -8.816                                 1.85
100/010/002  uduududd      -0.078                                 1.58
100/010/003  uuuududduduu  0.056                                  1.57
102/011/003  udududduduud  3.753                                  1.85
102/012/003  uuuududuudud  4.200                                  1.77
100/011/002  udddduuu      4.408                                  1.85
101/011/002  uuuddddu      4.515                                  1.85
110/020/001  ududdudu      4.836                                  1.84
100/011/002  uudddduu      5.898                                  1.90
110/020/001  uuuddddu      5.937                                  1.86
110/020/001  uududdud      6.007                                  1.86
101/011/002  ududdudu      6.147                                  1.86
101/010/003  uduuduuddudd  6.362                                  1.81

Our DFT code, HSE06, polymorph F1, the lowest order, run in supercell 101/010/002
Crystal: 44 atoms, lattice volume = 936.033 Å³
Magnetization: 0.0000 μB (190.0000 up, 190.0000 down)
Absolute magnetization: 17.8204 μB (∫|ρ↑−ρ↓|, with the PAW one-centre terms)
E sigma→0 (E₀):  -75184.262796 eV

Our DFT code, HSE06, polymorph F1, a rival (uuuu in 100/010/001), run in supercell 101/010/002
Crystal: 44 atoms, lattice volume = 936.033 Å³
Magnetization: 16.0000 μB (198.0000 up, 182.0000 down)
Absolute magnetization: 18.3700 μB (∫|ρ↑−ρ↓|, with the PAW one-centre terms)
E sigma→0 (E₀):  -75184.144634 eV

That rival above the lowest order, polymorph F1. It is the closest among the orders that fit one supercell with the lowest, kept their moments before the hybrid and differ from it in the fitted pairs' alignments. The hybrid's difference is rounded to a hundredth of a meV
functional  meV a primitive cell
r²SCAN+U    8.928
HSE06       59.080
other orders that lie below that rival in r²SCAN+U and weren't run in HSE06: 2, the nearest within 0.112 meV of the lowest

The lowest order after its own relaxation in r²SCAN+U+D4, polymorph F1. A supercell has its own k-mesh, so this energy doesn't compare with the primitive cell's
state         atoms  volume (Å³ an atom)  space group  E (eV)        gap (eV)  moments (μB)
lowest order  44     21.224               P1           -75332.51297  1.721     S |m| 0.00 to 0.12 V +1.89,-1.89,-1.87,+1.89,-1.89,+1.89,+1.87,-1.89



Our DFT code, the lowest of the runs with spin–orbit coupling, polymorph F1. Fully relativistic potentials give this energy a zero of its own.
r²SCAN+U gives a shell that isn't half full too little orbital moment, in an f shell by several times, so its orbital and total moments here are unreliable
Magnetization: |M| = 0.0000 μB,  M = (+0.0000, -0.0000, +0.0000) μB
E sigma→0 (E₀):  -75306.490152 eV
--- Hubbard shell moments (per corrected site; Tr N in electrons; μ in μ_B) ---
  shell 0 (V): Tr N=3.4052  μ_S=(+0.8370, +1.8965, -0.7817)  μ_L=(-0.0182, -0.0283, +0.0122)  μ=(+0.8188, +1.8681, -0.7695)
  shell 1 (V): Tr N=3.4160  μ_S=(-0.8286, -1.8772, +0.7737)  μ_L=(+0.0132, +0.0208, -0.0191)  μ=(-0.8154, -1.8565, +0.7546)
  shell 2 (V): Tr N=3.3967  μ_S=(-0.8207, -1.8597, +0.7665)  μ_L=(+0.0182, +0.0278, -0.0085)  μ=(-0.8025, -1.8319, +0.7580)
  shell 3 (V): Tr N=3.4034  μ_S=(+0.8288, +1.8777, -0.7737)  μ_L=(-0.0030, -0.0269, +0.0016)  μ=(+0.8257, +1.8508, -0.7721)
  shell 4 (V): Tr N=3.4052  μ_S=(-0.8370, -1.8965, +0.7817)  μ_L=(+0.0182, +0.0283, -0.0122)  μ=(-0.8188, -1.8681, +0.7695)
  (the other shells' lines are left out)

Our DFT code, high-frequency dielectric tensor by linear response in HSE06, polymorph F1, and the hybrid's share of exact exchange
  5.960    0.155    0.167
  0.155    6.235    0.121
  0.167    0.121    6.718
3 / trace = 3 / 18.912 = 0.159
Our DFT code warned that the k-mesh looks too coarse for this response.

On the structure relaxed in r2SCAN+EpsX+D4, polymorph F1 (44 atoms, P1, 20.325 Å³ an atom). The gaps are between the points of a coarse k-mesh, and so are upper limits
method and order                E (eV)        gap (eV)  net moment (μB)  moments (μB)
r2SCAN+EpsX+D4, lowest order    -75342.63399  1.945     0.0              V +1.76,-1.69,-1.66,+1.63,-1.76,+1.69,+1.66,-1.63
r2SCAN+EpsX+D4, parallel spins  -75342.33507  1.866     16.0             V +1.81,+1.73,+1.74,+1.68,+1.81,+1.73,+1.74,+1.68
HSE06+D4, lowest order          -75196.34302  1.698     0.0              V +1.74,-1.68,-1.65,+1.62,-1.74,+1.68,+1.65,-1.62

### Limits

An order is the lowest only among the collinear ones that were tried, and on the one state of the open shells that they started from. Any temperature is for classical spins with fitted couplings. For an open f shell that isn't half filled, those leave out the shell's large anisotropy, and the temperature is no prediction.

## Thermal expansion and heat capacity of polymorph F1

The phonons here are calculated in the learned interatomic potential that was used for the structure search.

A harmonic crystal doesn't expand. A real one does because its frequencies change with strain, so that straining it can lower the phonons' free energy at the cost of some elastic energy. Two routes are taken. The first expands to first order about the static structure, which gives every direction. The second finds the least of the free energy over several volumes, which also gives the bulk modulus against temperature, but it keeps the static shape of the cell at each volume. Neither includes the change of frequency that the phonons' own amplitudes bring.

Polymorph F1's values are those of ordering F1-1 (P1, 22 atoms) alone. It stands for 99% of the weight at 300 K, which is its own and that of any other orderings that weren't calculated and are assigned to it. It is periodic, so disorder among the sites isn't included.

### Polymorph F1

The ordering (P1, 22 atoms) was taken from DFT and relaxed again in the learned potential, since phonons need a structure at rest in the forces that are used. Its volume went from 19.702 to 19.236 Å³ per atom, a change of −2.4%, and the furthest that an atom moved within the cell was 0.175 Å. The conventional cell is then a = 6.634, b = 6.671 and c = 11.473 Å, with α = 74.4°, β = 83.0° and γ = 60.0°.

The force constants come from moving each of the 22 atoms of the primitive cell by ±0.02 Å along three axes, in a supercell of 2112 atoms whose shortest repeat is 36.5 Å. On a mesh of 12×12×6 wave vectors, which avoids Γ, the frequencies reach 15.46 THz and average 7.61 THz. The lowest is 0.28 THz, so none is imaginary.

The mesh's modes are spread as follows, per atom of the crystal. Each mode is divided among the elements by their shares of its kinetic energy.

| Frequency (THz) | All | Mg | S | V | Se |
| --- | --- | --- | --- | --- | --- |
| 0.00 to 0.52 | 0.0013 | 0.0002 | 0.0006 | 0.0003 | 0.0001 |
| 0.52 to 1.03 | 0.0077 | 0.0011 | 0.0036 | 0.0020 | 0.0009 |
| 1.03 to 1.55 | 0.0322 | 0.0058 | 0.0116 | 0.0067 | 0.0081 |
| 1.55 to 2.06 | 0.0769 | 0.0219 | 0.0260 | 0.0121 | 0.0169 |
| 2.06 to 2.58 | 0.1048 | 0.0329 | 0.0326 | 0.0143 | 0.0250 |
| 2.58 to 3.09 | 0.1278 | 0.0465 | 0.0438 | 0.0181 | 0.0194 |
| 3.09 to 3.61 | 0.1355 | 0.0473 | 0.0539 | 0.0244 | 0.0100 |
| 3.61 to 4.12 | 0.1262 | 0.0361 | 0.0529 | 0.0303 | 0.0068 |
| 4.12 to 4.64 | 0.1343 | 0.0313 | 0.0587 | 0.0364 | 0.0079 |
| 4.64 to 5.16 | 0.1344 | 0.0264 | 0.0661 | 0.0360 | 0.0059 |
| 5.16 to 5.67 | 0.1266 | 0.0200 | 0.0694 | 0.0311 | 0.0061 |
| 5.67 to 6.19 | 0.1356 | 0.0251 | 0.0710 | 0.0358 | 0.0038 |
| 6.19 to 6.70 | 0.0825 | 0.0263 | 0.0369 | 0.0137 | 0.0055 |
| 6.70 to 7.22 | 0.0715 | 0.0142 | 0.0441 | 0.0109 | 0.0024 |
| 7.22 to 7.73 | 0.1474 | 0.0237 | 0.1065 | 0.0139 | 0.0033 |
| 7.73 to 8.25 | 0.1329 | 0.0251 | 0.0893 | 0.0153 | 0.0031 |
| 8.25 to 8.76 | 0.1467 | 0.0327 | 0.0942 | 0.0156 | 0.0042 |
| 8.76 to 9.28 | 0.1465 | 0.0155 | 0.1112 | 0.0181 | 0.0016 |
| 9.28 to 9.79 | 0.1470 | 0.0289 | 0.0922 | 0.0247 | 0.0012 |
| 9.79 to 10.31 | 0.2085 | 0.0572 | 0.1199 | 0.0307 | 0.0008 |
| 10.31 to 10.83 | 0.2193 | 0.0582 | 0.1233 | 0.0370 | 0.0007 |
| 10.83 to 11.34 | 0.1805 | 0.0379 | 0.0976 | 0.0440 | 0.0008 |
| 11.34 to 11.86 | 0.0945 | 0.0109 | 0.0580 | 0.0243 | 0.0013 |
| 11.86 to 12.37 | 0.1063 | 0.0288 | 0.0605 | 0.0164 | 0.0005 |
| 12.37 to 12.89 | 0.0806 | 0.0261 | 0.0402 | 0.0141 | 0.0002 |
| 12.89 to 13.40 | 0.0018 | 0.0009 | 0.0008 | 0.0001 | 0.0000 |
| 13.40 to 13.92 | 0.0286 | 0.0003 | 0.0167 | 0.0116 | 0.0000 |
| 13.92 to 14.43 | 0.0168 | 0.0002 | 0.0096 | 0.0070 | 0.0000 |
| 14.95 to 15.47 | 0.0455 | 0.0002 | 0.0448 | 0.0004 | 0.0000 |

#### Heat capacity and entropy

With x = hν/kT, a mode adds k·x²eˣ/(eˣ − 1)² to the heat capacity, k[x/(eˣ − 1) − ln(1 − e⁻ˣ)] to the entropy, and hν/2 + kT ln(1 − e⁻ˣ) to the free energy. These are averaged over the mesh, and given per atom. The mean square frequency is 69.42 THz², which corresponds to a Debye temperature of (h/k)·√(5⟨ν²⟩/3) = 516 K.

| T (K) | Free energy (meV) | Energy (meV) | Entropy (k) | Cv (k) | Cv (J/(g K)) |
| --- | --- | --- | --- | --- | --- |
| 0 | 47.20 | 47.20 | 0.0000 | 0.0000 | 0.0000 |
| 30 | 47.16 | 47.33 | 0.0662 | 0.1763 | 0.0409 |
| 40 | 47.08 | 47.54 | 0.1358 | 0.3173 | 0.0736 |
| 50 | 46.92 | 47.88 | 0.2229 | 0.4707 | 0.1091 |
| 75 | 46.16 | 49.33 | 0.4895 | 0.8734 | 0.2025 |
| 100 | 44.79 | 51.64 | 0.7950 | 1.2624 | 0.2927 |
| 125 | 42.73 | 54.73 | 1.1139 | 1.5977 | 0.3704 |
| 150 | 39.99 | 58.47 | 1.4300 | 1.8676 | 0.4330 |
| 200 | 32.53 | 67.39 | 2.0231 | 2.2416 | 0.5197 |
| 250 | 22.65 | 77.58 | 2.5496 | 2.4682 | 0.5722 |
| 300 | 10.65 | 88.54 | 3.0132 | 2.6105 | 0.6052 |
| 350 | −3.24 | 100.01 | 3.4231 | 2.7042 | 0.6269 |
| 400 | −18.79 | 111.80 | 3.7886 | 2.7684 | 0.6418 |
| 450 | −35.83 | 123.84 | 4.1175 | 2.8142 | 0.6524 |
| 500 | −54.23 | 136.04 | 4.4158 | 2.8478 | 0.6602 |
| 600 | −94.60 | 160.79 | 4.9394 | 2.8927 | 0.6706 |
| 700 | −139.14 | 185.84 | 5.3875 | 2.9205 | 0.6771 |
| 800 | −187.29 | 211.09 | 5.7788 | 2.9387 | 0.6813 |
| 900 | −238.61 | 236.48 | 6.1257 | 2.9514 | 0.6843 |
| 1000 | −292.76 | 261.95 | 6.4371 | 2.9605 | 0.6864 |

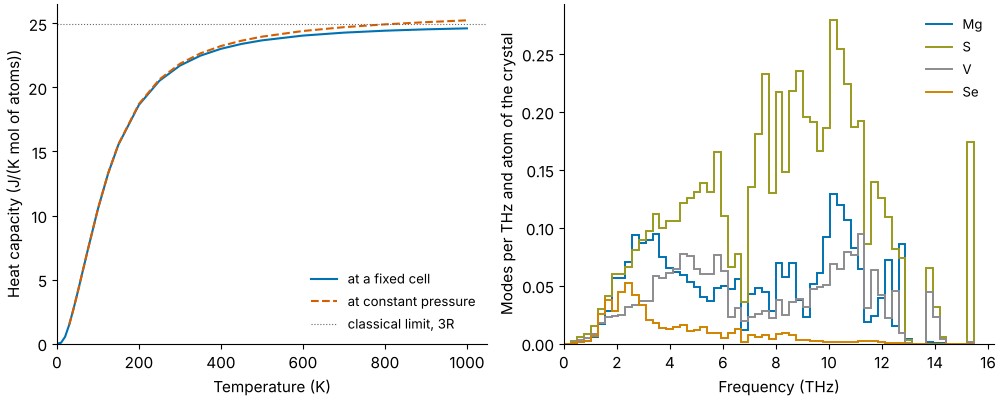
The lattice's heat capacity in F1 (left), and the density of the phonons from which it comes, divided among the elements by their shares of each mode's kinetic energy (right).

#### Stiffness

The cell was strained by ±0.6% in each of the six Voigt directions, with shears as engineering strains, and its atoms were relaxed each time. x, y and z are the Cartesian axes in which the conventional cell's unit vectors are a = (1.000, 0.004, −0.006), b = (0.497, 0.868, −0.006), c = (0.127, 0.244, 0.961). Stresses are in GPa, and positive in tension.

| Strain | xx | yy | zz | yz | xz | xy | Energy (meV/atom) | Largest shift (Å) |
| --- | --- | --- | --- | --- | --- | --- | --- | --- |
| +xx | 0.688 | 0.179 | 0.133 | −0.010 | −0.039 | 0.023 | 0.252 | 0.009 |
| −xx | −0.715 | −0.190 | −0.140 | 0.011 | 0.040 | −0.023 | 0.258 | 0.010 |
| +yy | 0.181 | 0.638 | 0.164 | −0.035 | −0.024 | 0.023 | 0.230 | 0.012 |
| −yy | −0.188 | −0.652 | −0.170 | 0.035 | 0.026 | −0.028 | 0.237 | 0.013 |
| +zz | 0.132 | 0.163 | 0.627 | 0.016 | −0.042 | −0.007 | 0.229 | 0.025 |
| −zz | −0.141 | −0.172 | −0.672 | −0.011 | 0.039 | 0.008 | 0.240 | 0.024 |
| +yz | −0.009 | −0.033 | 0.014 | 0.085 | −0.024 | −0.004 | 0.033 | 0.016 |
| −yz | 0.012 | 0.036 | −0.013 | −0.082 | 0.026 | 0.004 | 0.032 | 0.018 |
| +xz | −0.039 | −0.025 | −0.040 | −0.023 | 0.076 | −0.002 | 0.030 | 0.012 |
| −xz | 0.040 | 0.026 | 0.040 | 0.026 | −0.076 | 0.002 | 0.030 | 0.012 |
| +xy | 0.022 | 0.025 | −0.007 | −0.004 | −0.002 | 0.250 | 0.093 | 0.007 |
| −xy | −0.023 | −0.026 | 0.008 | 0.004 | 0.003 | −0.250 | 0.093 | 0.007 |

Each column of the stiffness is the difference between two such stresses over 0.012. So C₁₁ = (0.688 − (−0.715))/0.012 = 116.9 GPa. Making the matrix symmetric and giving it the relaxed structure's symmetry changes no entry by more than 0.1 GPa.

| C (GPa) | xx | yy | zz | yz | xz | xy |
| --- | --- | --- | --- | --- | --- | --- |
| xx | 116.9 | 30.7 | 22.8 | −1.8 | −6.5 | 3.8 |
| yy | 30.7 | 107.5 | 27.9 | −5.8 | −4.2 | 4.3 |
| zz | 22.8 | 27.9 | 108.3 | 2.3 | −6.7 | −1.3 |
| yz | −1.8 | −5.8 | 2.3 | 13.9 | −4.1 | −0.6 |
| xz | −6.5 | −4.2 | −6.7 | −4.1 | 12.7 | −0.4 |
| xy | 3.8 | 4.3 | −1.3 | −0.6 | −0.4 | 41.6 |

Its least eigenvalue is 8.5 GPa, so it resists every strain. Its inverse is the compliance S, and one over the sum of S's upper left nine entries is the static bulk modulus under even pressure, 51.2 GPa.

#### Grüneisen parameters

The force constants were calculated again in each of the twelve strained cells. A mode with eigenvector e and angular frequency ω then has γᵢ = −⟨e|∂D/∂εᵢ|e⟩/(2ω²) = −∂ln ω/∂εᵢ, where D is the dynamical matrix, and its volume parameter is the mean of γ along x, y and z. The optical modes at Γ are these. Modes within 0.005 THz share their mean. No separate long-range electric term is added to the phonons, so the splitting of longitudinal from transverse optical modes is missing at Γ and rough near it.

| Mode | THz | Mostly | γ xx | γ yy | γ zz | γ volume |
| --- | --- | --- | --- | --- | --- | --- |
| 4 | 1.60 | S 52% | −0.63 | −1.31 | 0.44 | −0.50 |
| 5 | 1.75 | S 47% | −0.25 | −1.57 | 1.16 | −0.22 |
| 6 | 2.29 | Se 41% | 0.44 | −1.01 | 0.32 | −0.08 |
| 7 | 2.67 | Mg 58% | 1.93 | 1.34 | 3.45 | 2.24 |
| 8 | 2.85 | Se 40% | 0.58 | −0.33 | 0.54 | 0.26 |
| 9 | 3.02 | Mg 50% | −0.28 | −0.58 | 0.92 | 0.02 |
| 10 | 3.47 | S 39% | 0.79 | −0.12 | 3.75 | 1.47 |
| 11 | 3.62 | Mg 58% | −0.19 | 0.08 | 0.44 | 0.11 |
| 12 | 4.12 | S 37% | 0.75 | 0.92 | −0.22 | 0.49 |
| 13 | 4.16 | S 47% | −0.47 | 0.09 | 0.23 | −0.05 |
| 14 | 4.31 | Mg 42% | 0.07 | 0.12 | −0.33 | −0.05 |
| 15 | 4.52 | S 51% | 1.11 | 1.61 | 0.04 | 0.92 |
| 16 | 4.69 | S 41% | 0.50 | 0.92 | 0.64 | 0.69 |
| 17 | 4.84 | S 50% | 1.43 | 1.21 | 0.51 | 1.05 |
| 18 | 4.96 | S 46% | 0.73 | 1.11 | 2.10 | 1.31 |
| 19 | 5.12 | S 56% | 0.59 | 0.55 | 0.27 | 0.47 |
| 20 | 5.24 | S 62% | 0.60 | 0.48 | 0.58 | 0.55 |
| 21 | 5.54 | S 52% | 1.05 | 0.97 | 0.09 | 0.70 |
| 22 | 5.62 | S 59% | 1.16 | 0.98 | 0.11 | 0.75 |
| 23 | 5.76 | S 58% | 2.23 | 1.24 | −0.14 | 1.11 |
| 24 | 6.01 | S 47% | 1.92 | 1.32 | 1.01 | 1.42 |
| 25 | 6.08 | S 44% | 1.16 | 0.92 | 0.52 | 0.87 |
| 26 | 6.49 | Mg 48% | 0.94 | 0.45 | 2.43 | 1.28 |
| 27 | 6.58 | S 49% | 0.59 | 0.66 | 0.65 | 0.63 |
| 28 | 7.16 | S 84% | 1.26 | 1.15 | 1.02 | 1.14 |
| 29 | 7.28 | S 85% | 1.49 | 1.22 | 1.20 | 1.30 |
| 30 | 7.45 | S 79% | 0.63 | 0.81 | 0.67 | 0.70 |
| 31 | 7.69 | S 71% | 1.22 | 1.06 | 0.73 | 1.01 |
| 32 | 7.74 | S 49% | 1.24 | 1.20 | 0.53 | 0.99 |
| 33 | 7.92 | S 72% | 1.20 | 0.92 | 0.92 | 1.02 |
| 34 | 8.10 | S 65% | 0.98 | 1.25 | 0.88 | 1.03 |
| 35 | 8.20 | S 59% | 0.99 | 0.83 | 0.73 | 0.85 |
| 36 | 8.23 | S 53% | 0.89 | 1.19 | 1.09 | 1.06 |
| 37 | 8.66 | S 67% | 1.05 | 1.09 | 0.65 | 0.93 |
| 38 | 8.74 | S 70% | 0.96 | 1.20 | 0.65 | 0.94 |
| 39 | 8.95 | S 63% | 0.72 | 1.02 | 0.48 | 0.74 |
| 40 | 8.96 | S 69% | 0.87 | 0.99 | 0.79 | 0.88 |
| 41 | 9.16 | S 71% | 0.82 | 0.92 | 0.57 | 0.77 |
| 42 | 9.31 | S 55% | 0.90 | 1.24 | 0.78 | 0.97 |
| 43 | 9.42 | S 79% | 1.14 | 0.99 | 0.45 | 0.86 |
| 44 | 9.45 | S 52% | 1.13 | 1.21 | 1.02 | 1.12 |
| 45 | 9.81 | S 59% | 0.79 | 0.91 | 0.13 | 0.61 |
| 46 | 9.89 | Mg 57% | 1.01 | 1.07 | 0.66 | 0.91 |
| 47 | 9.95 | S 61% | 1.10 | 0.80 | 0.46 | 0.79 |
| 48 | 10.12 | S 58% | 1.28 | 1.37 | 1.16 | 1.27 |
| 49 | 10.29 | S 53% | 1.20 | 0.81 | 0.81 | 0.94 |
| 50 | 10.32 | S 53% | 1.82 | 1.66 | 1.39 | 1.62 |
| 51 | 10.36 | S 76% | 0.99 | 1.23 | 0.36 | 0.86 |
| 52 | 10.43 | S 54% | 1.81 | 1.51 | 1.06 | 1.46 |
| 53 | 10.70 | S 57% | 1.46 | 0.97 | 0.76 | 1.06 |
| 54 | 10.75 | S 58% | 1.35 | 1.11 | 0.60 | 1.02 |
| 55 | 10.82 | S 59% | 1.11 | 1.24 | 0.95 | 1.10 |
| 56 | 10.92 | S 60% | 1.11 | 1.09 | 1.19 | 1.13 |
| 57 | 11.01 | S 64% | 1.16 | 1.01 | 0.99 | 1.05 |
| 58 | 11.28 | S 51% | 1.00 | 1.13 | 0.56 | 0.89 |
| 59 | 11.42 | S 74% | 0.69 | 0.81 | 0.17 | 0.56 |
| 60 | 11.79 | S 54% | 1.13 | 1.04 | 0.48 | 0.88 |
| 61 | 11.96 | S 58% | 1.17 | 1.36 | 1.08 | 1.20 |
| 62 | 12.17 | S 56% | 1.26 | 1.22 | 0.88 | 1.12 |
| 63 | 12.57 | S 59% | 0.79 | 0.90 | 0.28 | 0.66 |
| 64 | 12.93 | Mg 51% | 0.77 | 1.01 | 1.13 | 0.97 |
| 65 | 14.18 | S 57% | 0.71 | 0.83 | 0.77 | 0.77 |
| 66 | 15.46 | S 98% | 0.69 | 0.69 | 1.69 | 1.02 |

Over the whole mesh, with the branches numbered by frequency at each wave vector:

| Branch | Range (THz) | Mean γ | Its standard deviation | Heat capacity at 300 K (k) | Mostly |
| --- | --- | --- | --- | --- | --- |
| 1 | 0.28 to 1.82 | −1.46 | 1.90 | 0.996 | Se 32% |
| 2 | 0.34 to 2.21 | 0.28 | 1.17 | 0.993 | S 36% |
| 3 | 0.45 to 2.39 | −0.02 | 1.10 | 0.991 | S 35% |
| 4 | 1.52 to 2.49 | 0.32 | 0.85 | 0.989 | S 34% |
| 5 | 1.66 to 2.79 | 0.49 | 0.86 | 0.987 | S 34% |
| 6 | 2.28 to 3.00 | 0.27 | 0.66 | 0.985 | Mg 34% |
| 7 | 2.60 to 3.11 | 0.55 | 0.91 | 0.983 | Mg 39% |
| 8 | 2.78 to 3.31 | 0.17 | 0.56 | 0.981 | S 37% |
| 9 | 2.95 to 3.48 | 0.13 | 0.43 | 0.978 | S 38% |
| 10 | 3.17 to 3.62 | 0.16 | 0.56 | 0.975 | S 39% |
| 11 | 3.35 to 3.74 | 0.14 | 0.40 | 0.973 | S 39% |
| 12 | 3.51 to 4.09 | 0.26 | 0.37 | 0.970 | S 42% |
| 13 | 3.77 to 4.30 | 0.42 | 0.41 | 0.967 | S 43% |
| 14 | 3.92 to 4.39 | 0.46 | 0.32 | 0.964 | S 43% |
| 15 | 4.08 to 4.54 | 0.84 | 0.41 | 0.961 | S 44% |
| 16 | 4.34 to 4.72 | 0.74 | 0.28 | 0.958 | S 44% |
| 17 | 4.49 to 4.83 | 0.82 | 0.22 | 0.955 | S 46% |
| 18 | 4.59 to 4.98 | 0.86 | 0.24 | 0.952 | S 48% |
| 19 | 4.75 to 5.14 | 0.99 | 0.31 | 0.949 | S 50% |
| 20 | 5.01 to 5.33 | 1.02 | 0.25 | 0.945 | S 55% |
| 21 | 5.15 to 5.56 | 0.97 | 0.20 | 0.941 | S 54% |
| 22 | 5.35 to 5.70 | 0.87 | 0.17 | 0.937 | S 55% |
| 23 | 5.58 to 5.84 | 0.91 | 0.15 | 0.933 | S 56% |
| 24 | 5.69 to 6.04 | 1.01 | 0.25 | 0.930 | S 53% |
| 25 | 5.79 to 6.22 | 0.95 | 0.21 | 0.926 | S 49% |
| 26 | 6.01 to 6.50 | 1.17 | 0.24 | 0.919 | S 45% |
| 27 | 6.24 to 6.76 | 1.04 | 0.17 | 0.912 | S 45% |
| 28 | 6.63 to 7.22 | 1.18 | 0.24 | 0.901 | S 64% |
| 29 | 6.96 to 7.40 | 1.07 | 0.11 | 0.896 | S 64% |
| 30 | 7.19 to 7.49 | 0.93 | 0.16 | 0.892 | S 70% |
| 31 | 7.45 to 7.69 | 0.98 | 0.16 | 0.886 | S 75% |
| 32 | 7.59 to 7.80 | 1.12 | 0.13 | 0.883 | S 74% |
| 33 | 7.82 to 8.09 | 0.93 | 0.11 | 0.876 | S 70% |
| 34 | 7.99 to 8.23 | 0.95 | 0.14 | 0.871 | S 66% |
| 35 | 8.11 to 8.40 | 0.97 | 0.15 | 0.867 | S 63% |
| 36 | 8.19 to 8.48 | 0.91 | 0.15 | 0.863 | S 61% |
| 37 | 8.45 to 8.66 | 0.98 | 0.14 | 0.857 | S 63% |
| 38 | 8.57 to 8.82 | 0.87 | 0.12 | 0.853 | S 69% |
| 39 | 8.77 to 8.97 | 0.84 | 0.10 | 0.848 | S 74% |
| 40 | 8.89 to 9.08 | 0.69 | 0.10 | 0.844 | S 76% |
| 41 | 9.08 to 9.28 | 0.72 | 0.06 | 0.838 | S 79% |
| 42 | 9.23 to 9.40 | 0.89 | 0.10 | 0.834 | S 68% |
| 43 | 9.37 to 9.62 | 0.83 | 0.09 | 0.828 | S 63% |
| 44 | 9.46 to 9.83 | 0.96 | 0.16 | 0.823 | S 59% |
| 45 | 9.67 to 9.92 | 0.96 | 0.18 | 0.818 | S 56% |
| 46 | 9.79 to 10.03 | 0.96 | 0.12 | 0.814 | S 57% |
| 47 | 9.95 to 10.16 | 0.95 | 0.10 | 0.809 | S 57% |
| 48 | 10.06 to 10.26 | 1.05 | 0.13 | 0.806 | S 57% |
| 49 | 10.15 to 10.39 | 0.99 | 0.12 | 0.802 | S 61% |
| 50 | 10.23 to 10.45 | 1.01 | 0.12 | 0.800 | S 62% |
| 51 | 10.29 to 10.54 | 1.18 | 0.15 | 0.796 | S 54% |
| 52 | 10.43 to 10.66 | 1.13 | 0.12 | 0.793 | S 55% |
| 53 | 10.59 to 10.76 | 1.12 | 0.09 | 0.788 | S 55% |
| 54 | 10.71 to 10.93 | 1.11 | 0.10 | 0.785 | S 54% |
| 55 | 10.80 to 11.00 | 1.12 | 0.09 | 0.781 | S 53% |
| 56 | 10.92 to 11.18 | 1.09 | 0.07 | 0.776 | S 53% |
| 57 | 11.01 to 11.26 | 1.02 | 0.07 | 0.772 | S 56% |
| 58 | 11.16 to 11.41 | 0.97 | 0.08 | 0.767 | S 53% |
| 59 | 11.42 to 11.75 | 0.71 | 0.13 | 0.757 | S 65% |
| 60 | 11.64 to 11.93 | 0.80 | 0.11 | 0.749 | S 60% |
| 61 | 11.84 to 12.09 | 0.93 | 0.13 | 0.743 | S 61% |
| 62 | 12.08 to 12.33 | 1.05 | 0.10 | 0.734 | S 53% |
| 63 | 12.30 to 12.58 | 0.77 | 0.12 | 0.726 | S 57% |
| 64 | 12.68 to 12.92 | 0.96 | 0.02 | 0.714 | Mg 51% |
| 65 | 13.69 to 14.28 | 0.80 | 0.02 | 0.673 | S 58% |
| 66 | 15.44 to 15.46 | 1.03 | 0.00 | 0.615 | S 99% |

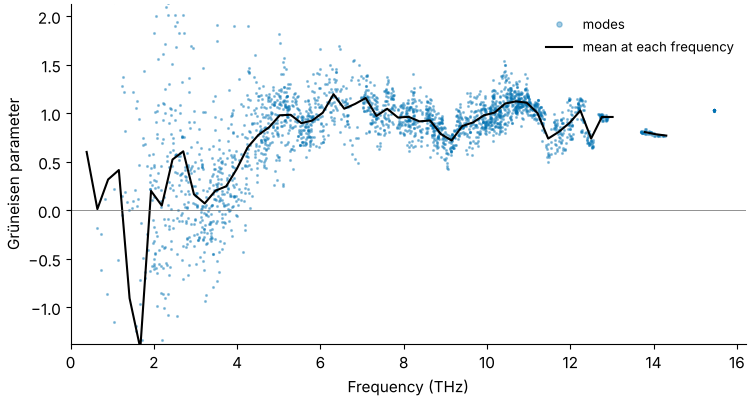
The volume Grüneisen parameters of 2,500 modes of F1 picked at random from the mesh, of which 34 lie outside the plot. A positive one softens as the crystal swells. Modes with a negative one hold 8.8% of the heat capacity at 300 K.

#### Expansion to first order

Warming at a fixed cell builds up a thermal pressure, positive in compression, whose slope with temperature is Σ c·γᵢ/V over the modes, where c is a mode's heat capacity. Letting the cell yield turns that into α = S·Σ c·γ/V. At 300 K, Cv = 2.6105 k per atom and V = 19.236 Å³ per atom, so Cv/V = 1.8737 MPa/K.

| Direction | γ, weighted by heat capacity | Thermal pressure's slope (MPa/K) | α (10⁻⁶/K) |
| --- | --- | --- | --- |
| xx | 0.881 | 1.651 | 11.33 |
| yy | 0.623 | 1.167 | 5.18 |
| zz | 0.789 | 1.479 | 10.83 |
| yz | −0.059 | −0.111 | −2.11 |
| xz | 0.005 | 0.010 | 13.42 |
| xy | 0.053 | 0.100 | 1.26 |

The first three add up to a volume coefficient of 27.3×10⁻⁶/K, and the shears are engineering strains. The tensor's principal values are 3.5, 6.0, 17.8×10⁻⁶/K. Zero-point motion alone swells the static cell by 0.64% in volume. The heat capacity at constant pressure adds T·V·α·C·α, which is 0.0172 k per atom at 300 K.

| T (K) | γ = αBV/Cv | α along a (10⁻⁶/K) | along b | along c | α volume | Volume over the static one (%) | Cp (J/(K mol of atoms)) |
| --- | --- | --- | --- | --- | --- | --- | --- |
| 30 | 0.110 | 0.57 | −1.17 | 1.12 | 0.27 | 0.638 | 1.466 |
| 40 | 0.302 | 1.10 | −1.30 | 2.57 | 1.34 | 0.639 | 2.639 |
| 50 | 0.417 | 1.72 | −1.14 | 3.89 | 2.75 | 0.641 | 3.915 |
| 75 | 0.573 | 3.46 | −0.04 | 6.31 | 7.02 | 0.653 | 7.268 |
| 100 | 0.646 | 5.21 | 1.42 | 7.85 | 11.44 | 0.676 | 10.508 |
| 125 | 0.685 | 6.72 | 2.80 | 8.92 | 15.35 | 0.710 | 13.307 |
| 150 | 0.707 | 7.94 | 3.95 | 9.69 | 18.52 | 0.752 | 15.564 |
| 200 | 0.730 | 9.62 | 5.59 | 10.71 | 22.95 | 0.857 | 18.707 |
| 250 | 0.741 | 10.63 | 6.58 | 11.31 | 25.64 | 0.979 | 20.627 |
| 300 | 0.747 | 11.26 | 7.21 | 11.68 | 27.34 | 1.112 | 21.849 |
| 350 | 0.750 | 11.67 | 7.63 | 11.93 | 28.45 | 1.251 | 22.664 |
| 400 | 0.753 | 11.95 | 7.91 | 12.10 | 29.22 | 1.396 | 23.235 |
| 450 | 0.754 | 12.15 | 8.11 | 12.22 | 29.76 | 1.543 | 23.651 |
| 500 | 0.755 | 12.30 | 8.26 | 12.31 | 30.16 | 1.693 | 23.966 |
| 600 | 0.757 | 12.50 | 8.46 | 12.43 | 30.70 | 1.997 | 24.410 |
| 700 | 0.758 | 12.62 | 8.58 | 12.50 | 31.03 | 2.306 | 24.709 |
| 800 | 0.758 | 12.70 | 8.67 | 12.55 | 31.25 | 2.618 | 24.928 |
| 900 | 0.759 | 12.75 | 8.72 | 12.58 | 31.40 | 2.931 | 25.101 |
| 1000 | 0.759 | 12.79 | 8.76 | 12.61 | 31.51 | 3.246 | 25.243 |

Under 30 K the mesh is too coarse for the few modes that count.

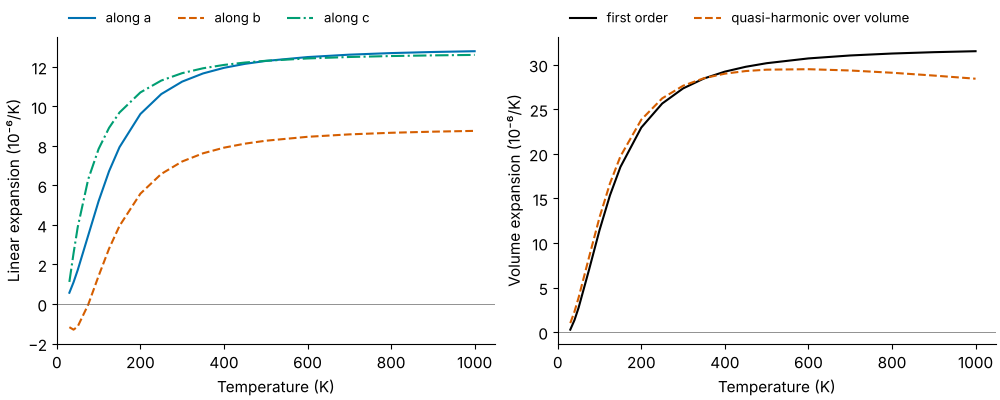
The coefficients of thermal expansion of F1, along the conventional cell's axes to first order (left) and of its volume (right). The quasi-harmonic curve ends where its least free energy leaves the volumes in the fit, or at 1,000 K.

#### The quasi-harmonic approximation over volume

At each of these volumes the cell's shape and the atoms were relaxed in the static potential, and the phonons were calculated again. Energies are in meV per atom, the static one being measured from the static minimum.

| Change (%) | Volume (Å³/atom) | Static energy | Static pressure (GPa) | Lowest mode (THz) | Mean (THz) | Phonons' free energy at 0 K | 300 K | 600 K | 900 K | In the fit |
| --- | --- | --- | --- | --- | --- | --- | --- | --- | --- | --- |
| −3.5 | 18.563 | 3.58 | 1.611 | 0.31 | 7.795 | 48.36 | 12.98 | −90.31 | −232.28 | yes |
| −2.0 | 18.852 | 1.25 | 1.022 | 0.29 | 7.731 | 47.96 | 11.93 | −92.30 | −235.24 | yes |
| −1.0 | 19.044 | 0.31 | 0.525 | 0.28 | 7.674 | 47.60 | 11.33 | −93.36 | −236.80 | yes |
| 0.0 | 19.236 | 0.00 | 0.000 | 0.29 | 7.609 | 47.20 | 10.65 | −94.60 | −238.61 | yes |
| 1.0 | 19.429 | 0.30 | −0.496 | 0.28 | 7.548 | 46.83 | 9.99 | −95.77 | −240.33 | yes |
| 2.0 | 19.621 | 1.18 | −0.957 | 0.28 | 7.488 | 46.45 | 9.31 | −97.01 | −242.15 | yes |
| 3.5 | 19.910 | 3.46 | −1.571 | 0.26 | 7.401 | 45.91 | 8.39 | −98.67 | −244.58 | yes |
| 5.0 | 20.198 | 6.83 | −2.162 | 0.27 | 7.316 | 45.39 | 7.56 | −100.12 | −246.70 | yes |
| 7.0 | 20.583 | 12.92 | −2.910 | 0.27 | 7.211 | 44.73 | 6.53 | −101.95 | −249.39 | yes |
| 9.5 | 21.064 | 22.99 | −3.766 | 0.26 | 7.056 | 43.77 | 4.44 | −105.84 | −255.13 | no |

Modes that are imaginary or under 0.1 THz are left out of the sums, and take their entropy with them. So the fit uses the longest run of volumes round the static one in which a real lowest mode keeps a third of its frequency, the share that is left out changes by under 0.05%, the cell relaxed, and the results lie on smooth curves.

The static energy is fitted by a third-order Birch–Murnaghan curve, which gives the calculated pressures within 0.15 GPa, and the phonons' free energy by a parabola, which misses it at 300 K by at most 0.062 meV per atom. Their sum F is least at the equilibrium volume. There B = V·∂²F/∂V², α = (∂s/∂V)/B with s the entropy, and Cp = Cv + T·V·B·α².

| T (K) | Volume (Å³/atom) | B (GPa) | α volume (10⁻⁶/K) | The same to first order | Cp (J/(K mol of atoms)) |
| --- | --- | --- | --- | --- | --- |
| 0 | 19.3512 | 46.5 | 0.0 | 0.0 | 0.000 |
| 50 | 19.3522 | 46.6 | 3.9 | 2.8 | 3.943 |
| 75 | 19.3553 | 46.7 | 8.4 | 7.0 | 7.314 |
| 100 | 19.3603 | 46.8 | 12.9 | 11.4 | 10.568 |
| 125 | 19.3679 | 46.9 | 16.7 | 15.3 | 13.372 |
| 150 | 19.3765 | 47.0 | 19.7 | 18.5 | 15.629 |
| 200 | 19.3977 | 47.2 | 23.8 | 22.9 | 18.764 |
| 250 | 19.4224 | 47.3 | 26.2 | 25.6 | 20.673 |
| 300 | 19.4487 | 47.5 | 27.6 | 27.3 | 21.882 |
| 350 | 19.4759 | 47.6 | 28.5 | 28.5 | 22.686 |
| 400 | 19.5037 | 47.7 | 29.0 | 29.2 | 23.245 |
| 450 | 19.5320 | 47.8 | 29.3 | 29.8 | 23.650 |
| 500 | 19.5608 | 47.9 | 29.4 | 30.2 | 23.954 |
| 600 | 19.6188 | 48.0 | 29.5 | 30.7 | 24.374 |
| 700 | 19.6764 | 48.2 | 29.3 | 31.0 | 24.649 |
| 800 | 19.7340 | 48.4 | 29.1 | 31.2 | 24.844 |
| 900 | 19.7915 | 48.6 | 28.8 | 31.4 | 24.989 |
| 1000 | 19.8481 | 48.9 | 28.4 | 31.5 | 25.103 |

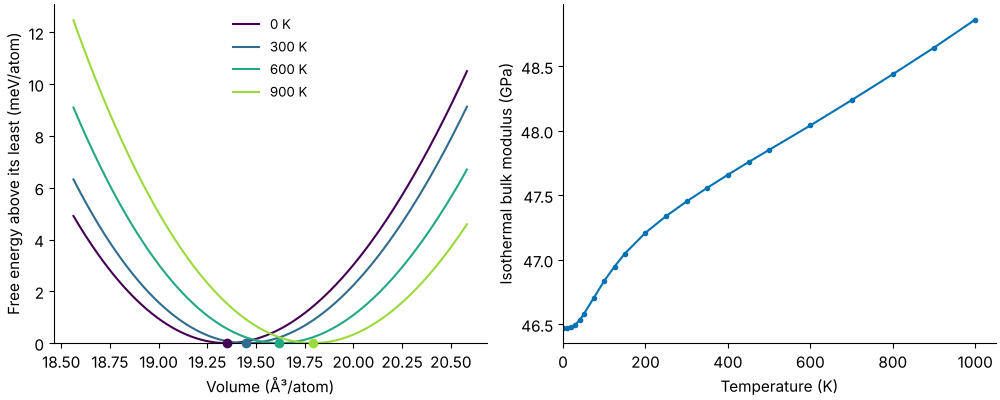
The fitted quasi-harmonic free energy of F1 against volume, each curve measured from its own lowest value, with a dot on each minimum that lies inside the range (left). The bulk modulus is the curvature at the minimum (right).

#### Error bars

The first-order calculation was repeated with a supercell of 924 atoms, a mesh of 8×8×4 and strains of ±1.0%. Its lowest mode is 0.43 THz. At 300 K the two runs give the following.

| Run | α along a (10⁻⁶/K) | along b | along c | α volume | γ = αBV/Cv | Static B (GPa) | Cp (J/(K mol of atoms)) | Entropy (J/(K mol of atoms)) |
| --- | --- | --- | --- | --- | --- | --- | --- | --- |
| Main | 11.26 | 7.21 | 11.68 | 27.34 | 0.75 | 51.18 | 21.85 | 25.05 |
| Repeated | 11.38 | 7.71 | 11.41 | 27.16 | 0.74 | 51.21 | 21.85 | 25.05 |

The fit over volume was repeated without an outer volume.

| Fit | B (GPa) | α volume (10⁻⁶/K) |
| --- | --- | --- |
| All volumes | 47.45 | 27.63 |
| Without the smallest | 49.22 | 26.48 |
| Without the largest | 47.50 | 27.70 |

| Value | Source | Arithmetic | Change |
| --- | --- | --- | --- |
| Volume expansion, first order (10⁻⁶/K) | supercell, mesh and strain | 27.16 − 27.34 | −0.18 |
| Volume expansion, first order (10⁻⁶/K) | the two theories | 27.63 − 27.34 | 0.29 |
| Volume expansion, quasi-harmonic over volume (10⁻⁶/K) | the two theories | 27.34 − 27.63 | −0.29 |
| Volume expansion, quasi-harmonic over volume (10⁻⁶/K) | the fit's range | 26.48 − 27.63 | −1.15 |
| Grüneisen parameter, αBV/Cv | supercell, mesh and strain | 0.74 − 0.75 | −0.01 |
| Grüneisen parameter, αBV/Cv | the two theories | 0.29 × 0.0273, which is BV/Cv in 10⁶ K | 0.01 |
| Cp (J/(K mol of atoms)) | supercell, mesh and strain | 21.85 − 21.85 | 0.00 |
| Cp (J/(K mol of atoms)) | the expansion's bar | 2 × 0.34/27.34 × 0.14, which is Cp − Cv | 0.00 |
| Vibrational entropy (J/(K mol of atoms)) | supercell, mesh and strain | 25.05 − 25.05 | 0.00 |
| Static bulk modulus (GPa) | supercell, mesh and strain | 51.21 − 51.18 | 0.03 |
| Bulk modulus, quasi-harmonic over volume (GPa) | the fit's range | 49.22 − 47.45 | 1.77 |

A value's bar is the root of the sum of the squares of its changes, and at least one in the last place that is printed.

### The polymorph's values

| At 300 K | Value | Error bar | The bar covers |
| --- | --- | --- | --- |
| Volume expansion, first order (10⁻⁶/K) | 27.3 | ±0.3 | supercell, mesh and strain; the two theories |
| Volume expansion, quasi-harmonic over volume (10⁻⁶/K) | 27.6 | ±1.2 | the two theories; the fit's range |
| Grüneisen parameter, αBV/Cv | 0.75 | ±0.01 | supercell, mesh and strain; the two theories |
| Cp (J/(K mol of atoms)) | 21.85 | ±0.01 | supercell, mesh and strain; the expansion's bar |
| Vibrational entropy (J/(K mol of atoms)) | 25.05 | ±0.01 | supercell, mesh and strain |
| Static bulk modulus (GPa) | 51.2 | ±0.1 | supercell, mesh and strain |
| Bulk modulus, quasi-harmonic over volume (GPa) | 47.5 | ±1.8 | the fit's range |
| Cp (J/(g K)) | 0.609 | ±0.001 | supercell, mesh and strain; the expansion's bar |
| Debye temperature of the hot limit, from the mean square frequency (K) | 516 | not calculated | nothing |

The linear expansion of F1 at 300 K, to first order and in 10⁻⁶/K, is:

| Run | Along a | Along b | Along c | Least principal value | Middle | Greatest |
| --- | --- | --- | --- | --- | --- | --- |
| Main | 11.3 | 7.2 | 11.7 | 3.5 | 6.0 | 17.8 |
| Repeated with other settings | 11.4 | 7.7 | 11.4 | 3.7 | 6.0 | 17.4 |

As a test, six supercells were drawn from the harmonic phonons' own distribution of displacements, with zero-point motion. This is the rms force that the harmonic constants miss in them, as a share of the whole, at the first of 100, 300 and 600 K where it passes 40%. The test's supercell is smaller than the phonons', and has harmonic constants of its own. A large share need not shift an element's mean frequency much.

| T (K) | All atoms of F1 | Mg | S | V | Se |
| --- | --- | --- | --- | --- | --- |
| 600 | 35% | 44% | 32% | 33% | 50% |

No bar covers anharmonicity beyond the quasi-harmonic level or the functional's error. The potential has no spins, so magnetic order, its heat capacity and its coupling to the lattice are left out. For Se in F1 50% of the rms force isn't harmonic at 600 K, so that element's motion is rough from there. No separate long-range electric term is added to the phonons, so the splitting of longitudinal from transverse optical modes is missing at Γ and rough near it. Values above room temperature assume that the phase survives.

The quasi-harmonic bulk modulus rises on warming here, which is suspect. The scan over volume keeps the shape of least static energy at each volume, and not that of least free energy. In another structure, where that was tested by freeing all six strains, it had left the expansion above 300 K too low. So the quasi-harmonic values are rough, most of all when hot.

## Thermal conductivity of the lattice of polymorph F1

The phonons here are calculated in the learned interatomic potential that was used for the structure search.

Phonons carry heat in two ways. Each mode travels as a particle until it is scattered, which gives κ = Σ c·v·v·τ/V from its heat capacity c, group velocity v and lifetime τ. Where branches lie closer together than their widths, heat also passes between them like a wave. That second part, the coherence, comes from the terms of the Green–Kubo formula that join two different branches at one wave vector, each weighted by a Lorentzian of their difference in frequency with the sum of their widths. It is negligible in simple crystals, but its share grows with temperature, and it can dominate in large or soft cells. Both need the modes' widths, and so the cubic part of the energy.

Polymorph F1's values are those of ordering F1-1 (P1, 22 atoms) alone. It stands for 99% of the weight at 300 K, which is its own and that of any other orderings that weren't calculated and are assigned to it. It is periodic, so disorder among the sites isn't included.

### Polymorph F1

The structure (22 atoms in the primitive cell) is at rest in the potential, and its harmonic constants come from a supercell of 2112 atoms.

#### How anharmonic it is

Six supercells were drawn at each temperature from the harmonic phonons' own distribution of displacements, with zero-point motion and without modes under 0.3 THz. The measure is the rms of the force that the harmonic constants miss, over the rms of the whole force. The test's supercell is smaller than the phonons', and has harmonic constants of its own. Perturbation theory is taken here to be rough where that passes 0.4.

| T (K) | All atoms | Mg | S | V | Se |
| --- | --- | --- | --- | --- | --- |
| 100 | 0.166 | 0.200 | 0.157 | 0.162 | 0.218 |
| 300 | 0.247 | 0.300 | 0.223 | 0.237 | 0.358 |
| 600 | 0.351 | 0.442 | 0.319 | 0.328 | 0.502 |

#### Third-order force constants

Each atom of the primitive cell was moved by ±0.03 Å along each axis, together with each atom within 6.05 Å of it, in a supercell of 132 atoms. That took 39,168 supercells. From the force F on a third atom, Φ = −[F(+,+) − F(+,−) − F(−,+) + F(−,−)]/(4h²), where h is the step. The constants were kept for the 28,018 ordered sets of three atoms, the first in the primitive cell, that all lie within that range of one another. They should not depend on the order of the three, and averaging over the orders changed them by 1.27%. They should also sum to zero over any one atom, since moving the whole crystal costs nothing. The cut-off breaks that rule slightly, and restoring it changed them by 1.79%.

#### Widths

A mode decays into two others, or merges with one, at a rate given by the golden rule, and its width is that rate over 2π. The sum runs over a mesh of 324 wave vectors, of which 163 are distinct, with tetrahedra for the conservation of energy. Natural isotopes add a width that doesn't depend on temperature. Widths here are full widths in THz, and a lifetime is τ = 1/(2π × width). These are the optical modes at Γ. The rule fails for a mode that is wider than its frequency, and overstates the isotopes' width in a flat branch. No separate long-range electric term is added to the phonons, so the splitting of longitudinal from transverse optical modes is missing at Γ and rough near it.

| Mode | THz | Width at 100 K | 300 K | 600 K | From isotopes | Lifetime at 300 K (ps) |
| --- | --- | --- | --- | --- | --- | --- |
| 4 | 1.60 | 0.0201 | 0.0738 | 0.1515 | 0.0001 | 2.15 |
| 5 | 1.75 | 0.0216 | 0.0809 | 0.1663 | 0.0001 | 1.96 |
| 6 | 2.29 | 0.0502 | 0.1932 | 0.3987 | 0.0004 | 0.822 |
| 7 | 2.67 | 0.0690 | 0.2623 | 0.5384 | 0.0042 | 0.597 |
| 8 | 2.85 | 0.0567 | 0.1908 | 0.3884 | 0.0031 | 0.821 |
| 9 | 3.02 | 0.0188 | 0.0802 | 0.1679 | 0.0020 | 1.94 |
| 10 | 3.47 | 0.1947 | 0.6108 | 1.2316 | 0.0011 | 0.260 |
| 11 | 3.62 | 0.0318 | 0.1269 | 0.2642 | 0.0048 | 1.21 |
| 12 | 4.12 | 0.0555 | 0.1850 | 0.3765 | 0.0010 | 0.856 |
| 13 | 4.16 | 0.0430 | 0.1475 | 0.3016 | 0.0008 | 1.07 |
| 14 | 4.31 | 0.0349 | 0.1400 | 0.2919 | 0.0031 | 1.11 |
| 15 | 4.52 | 0.0256 | 0.0953 | 0.1971 | 0.0006 | 1.66 |
| 16 | 4.69 | 0.0686 | 0.2198 | 0.4452 | 0.0010 | 0.721 |
| 17 | 4.84 | 0.0467 | 0.1657 | 0.3399 | 0.0013 | 0.953 |
| 18 | 4.96 | 0.0578 | 0.2037 | 0.4175 | 0.0013 | 0.776 |
| 19 | 5.12 | 0.0669 | 0.2141 | 0.4341 | 0.0019 | 0.737 |
| 20 | 5.24 | 0.0279 | 0.0957 | 0.1958 | 0.0040 | 1.60 |
| 21 | 5.54 | 0.0587 | 0.1908 | 0.3879 | 0.0014 | 0.828 |
| 22 | 5.62 | 0.0296 | 0.1076 | 0.2219 | 0.0026 | 1.44 |
| 23 | 5.76 | 0.1348 | 0.4034 | 0.8115 | 0.0032 | 0.391 |
| 24 | 6.01 | 0.0733 | 0.2507 | 0.5132 | 0.0023 | 0.629 |
| 25 | 6.08 | 0.0454 | 0.1563 | 0.3209 | 0.0039 | 0.994 |
| 26 | 6.49 | 0.1104 | 0.3522 | 0.7131 | 0.0008 | 0.451 |
| 27 | 6.58 | 0.0574 | 0.1952 | 0.3990 | 0.0047 | 0.796 |
| 28 | 7.16 | 0.0843 | 0.2786 | 0.5677 | 0.0033 | 0.565 |
| 29 | 7.28 | 0.0673 | 0.2136 | 0.4337 | 0.0025 | 0.736 |
| 30 | 7.45 | 0.0531 | 0.1848 | 0.3785 | 0.0033 | 0.846 |
| 31 | 7.69 | 0.0889 | 0.2713 | 0.5469 | 0.0046 | 0.577 |
| 32 | 7.74 | 0.0875 | 0.2567 | 0.5150 | 0.0077 | 0.602 |
| 33 | 7.92 | 0.0660 | 0.2027 | 0.4098 | 0.0066 | 0.761 |
| 34 | 8.10 | 0.0808 | 0.2564 | 0.5205 | 0.0087 | 0.600 |
| 35 | 8.20 | 0.0627 | 0.1908 | 0.3848 | 0.0167 | 0.767 |
| 36 | 8.23 | 0.1048 | 0.3044 | 0.6107 | 0.0052 | 0.514 |
| 37 | 8.66 | 0.0729 | 0.2022 | 0.4028 | 0.0036 | 0.773 |
| 38 | 8.74 | 0.0417 | 0.1272 | 0.2567 | 0.0057 | 1.20 |
| 39 | 8.95 | 0.0514 | 0.1526 | 0.3067 | 0.0108 | 0.974 |
| 40 | 8.96 | 0.0461 | 0.1329 | 0.2663 | 0.0062 | 1.14 |
| 41 | 9.16 | 0.0494 | 0.1367 | 0.2720 | 0.0116 | 1.07 |
| 42 | 9.31 | 0.0538 | 0.1512 | 0.3018 | 0.0112 | 0.980 |
| 43 | 9.42 | 0.0568 | 0.1525 | 0.3026 | 0.0076 | 0.994 |
| 44 | 9.45 | 0.0698 | 0.1812 | 0.3578 | 0.0074 | 0.844 |
| 45 | 9.81 | 0.0568 | 0.1479 | 0.2919 | 0.0039 | 1.05 |
| 46 | 9.89 | 0.0657 | 0.1715 | 0.3386 | 0.0070 | 0.892 |
| 47 | 9.95 | 0.0830 | 0.2107 | 0.4143 | 0.0170 | 0.699 |
| 48 | 10.12 | 0.1200 | 0.2867 | 0.5588 | 0.0482 | 0.475 |
| 49 | 10.29 | 0.1085 | 0.2591 | 0.5049 | 0.0262 | 0.558 |
| 50 | 10.32 | 0.0868 | 0.2054 | 0.3997 | 0.0302 | 0.675 |
| 51 | 10.36 | 0.0657 | 0.1566 | 0.3048 | 0.0117 | 0.946 |
| 52 | 10.43 | 0.0708 | 0.1709 | 0.3336 | 0.0353 | 0.772 |
| 53 | 10.70 | 0.0552 | 0.1339 | 0.2615 | 0.0605 | 0.819 |
| 54 | 10.75 | 0.0621 | 0.1519 | 0.2969 | 0.0117 | 0.973 |
| 55 | 10.82 | 0.0659 | 0.1610 | 0.3146 | 0.0074 | 0.946 |
| 56 | 10.92 | 0.0872 | 0.1996 | 0.3863 | 0.0126 | 0.750 |
| 57 | 11.01 | 0.0675 | 0.1628 | 0.3173 | 0.0052 | 0.947 |
| 58 | 11.28 | 0.0786 | 0.1816 | 0.3517 | 0.0101 | 0.830 |
| 59 | 11.42 | 0.1013 | 0.2361 | 0.4575 | 0.0000 | 0.674 |
| 60 | 11.79 | 0.0832 | 0.1822 | 0.3497 | 0.0180 | 0.795 |
| 61 | 11.96 | 0.1256 | 0.2821 | 0.5437 | 0.0207 | 0.526 |
| 62 | 12.17 | 0.1085 | 0.2401 | 0.4618 | 0.0609 | 0.529 |
| 63 | 12.57 | 0.1225 | 0.2686 | 0.5153 | 0.0014 | 0.589 |
| 64 | 12.93 | 0.1277 | 0.2677 | 0.5098 | 0.0000 | 0.594 |
| 65 | 14.18 | 0.0991 | 0.2002 | 0.3781 | 0.0049 | 0.776 |
| 66 | 15.46 | 0.0567 | 0.1026 | 0.1897 | the rule fails | none |

Over the whole mesh at 300 K, with the branches numbered by frequency and the means weighted by heat capacity:

| Branch | Mean THz | Heat capacity (kJ/(m³ K)) | Mean speed (km/s) | Mean width (THz) | Particle conductivity (mW/(m K)) |
| --- | --- | --- | --- | --- | --- |
| 1 | 1.41 | 32.4 | 1.355 | 0.1469 | 115.6 |
| 2 | 1.78 | 32.3 | 1.442 | 0.0903 | 258.4 |
| 3 | 2.03 | 32.2 | 1.278 | 0.0894 | 141.2 |
| 4 | 2.23 | 32.3 | 1.048 | 0.0851 | 46.0 |
| 5 | 2.46 | 32.2 | 1.051 | 0.1013 | 36.1 |
| 6 | 2.68 | 32.1 | 0.774 | 0.1191 | 13.0 |
| 7 | 2.86 | 32.1 | 0.729 | 0.1393 | 11.6 |
| 8 | 3.04 | 32.0 | 0.787 | 0.1476 | 13.1 |
| 9 | 3.22 | 31.9 | 0.764 | 0.1354 | 12.0 |
| 10 | 3.42 | 31.8 | 0.688 | 0.1770 | 8.2 |
| 11 | 3.57 | 31.7 | 0.703 | 0.1439 | 8.3 |
| 12 | 3.75 | 31.7 | 0.764 | 0.1495 | 10.5 |
| 13 | 3.95 | 31.6 | 0.695 | 0.1409 | 9.0 |
| 14 | 4.13 | 31.5 | 0.833 | 0.1404 | 10.7 |
| 15 | 4.30 | 31.4 | 0.730 | 0.1494 | 8.0 |
| 16 | 4.49 | 31.3 | 0.674 | 0.1549 | 6.7 |
| 17 | 4.65 | 31.2 | 0.613 | 0.1487 | 5.3 |
| 18 | 4.80 | 31.1 | 0.667 | 0.1625 | 6.1 |
| 19 | 4.99 | 30.9 | 0.590 | 0.2190 | 3.5 |
| 20 | 5.18 | 30.8 | 0.534 | 0.2521 | 2.4 |
| 21 | 5.35 | 30.7 | 0.608 | 0.2085 | 3.7 |
| 22 | 5.55 | 30.6 | 0.628 | 0.2367 | 3.5 |
| 23 | 5.72 | 30.4 | 0.408 | 0.2118 | 1.6 |
| 24 | 5.86 | 30.3 | 0.529 | 0.2144 | 2.8 |
| 25 | 6.04 | 30.2 | 0.560 | 0.2003 | 3.1 |
| 26 | 6.31 | 30.0 | 0.689 | 0.2770 | 4.0 |
| 27 | 6.60 | 29.8 | 0.552 | 0.2793 | 3.0 |
| 28 | 7.01 | 29.4 | 0.657 | 0.2127 | 4.2 |
| 29 | 7.20 | 29.2 | 0.543 | 0.2319 | 2.7 |
| 30 | 7.38 | 29.1 | 0.383 | 0.2430 | 1.3 |
| 31 | 7.56 | 28.9 | 0.378 | 0.2206 | 1.3 |
| 32 | 7.69 | 28.8 | 0.313 | 0.2347 | 0.8 |
| 33 | 7.94 | 28.6 | 0.404 | 0.2052 | 1.4 |
| 34 | 8.10 | 28.4 | 0.347 | 0.1976 | 1.2 |
| 35 | 8.23 | 28.3 | 0.359 | 0.1920 | 1.3 |
| 36 | 8.37 | 28.2 | 0.395 | 0.2008 | 1.4 |
| 37 | 8.57 | 28.0 | 0.318 | 0.2016 | 0.9 |
| 38 | 8.70 | 27.8 | 0.346 | 0.1785 | 1.2 |
| 39 | 8.86 | 27.7 | 0.297 | 0.1612 | 0.9 |
| 40 | 8.99 | 27.5 | 0.310 | 0.1582 | 1.1 |
| 41 | 9.17 | 27.4 | 0.274 | 0.1540 | 0.9 |
| 42 | 9.32 | 27.2 | 0.301 | 0.1645 | 1.0 |
| 43 | 9.49 | 27.0 | 0.419 | 0.1736 | 1.8 |
| 44 | 9.66 | 26.8 | 0.422 | 0.1894 | 1.7 |
| 45 | 9.81 | 26.7 | 0.378 | 0.2102 | 1.2 |
| 46 | 9.94 | 26.5 | 0.295 | 0.2120 | 0.7 |
| 47 | 10.07 | 26.4 | 0.266 | 0.2194 | 0.6 |
| 48 | 10.16 | 26.3 | 0.215 | 0.2407 | 0.3 |
| 49 | 10.27 | 26.2 | 0.284 | 0.2053 | 0.7 |
| 50 | 10.35 | 26.1 | 0.279 | 0.2011 | 0.6 |
| 51 | 10.45 | 26.0 | 0.299 | 0.2274 | 0.7 |
| 52 | 10.56 | 25.9 | 0.319 | 0.2048 | 0.8 |
| 53 | 10.69 | 25.7 | 0.264 | 0.2134 | 0.6 |
| 54 | 10.79 | 25.6 | 0.334 | 0.2058 | 0.9 |
| 55 | 10.90 | 25.5 | 0.266 | 0.2096 | 0.6 |
| 56 | 11.04 | 25.3 | 0.323 | 0.1943 | 0.9 |
| 57 | 11.16 | 25.2 | 0.304 | 0.1922 | 0.8 |
| 58 | 11.30 | 25.0 | 0.350 | 0.1980 | 1.0 |
| 59 | 11.58 | 24.7 | 0.439 | 0.2545 | 1.1 |
| 60 | 11.80 | 24.4 | 0.374 | 0.2649 | 0.8 |
| 61 | 11.98 | 24.2 | 0.319 | 0.2588 | 0.7 |
| 62 | 12.22 | 24.0 | 0.269 | 0.2878 | 0.4 |
| 63 | 12.45 | 23.7 | 0.322 | 0.2745 | 0.6 |
| 64 | 12.78 | 23.3 | 0.259 | 0.4635 | 0.2 |
| 65 | 13.89 | 22.0 | 0.606 | 0.2504 | 2.0 |
| 66 | 15.45 | 20.1 | 0.023 | the rule fails | 0.0 |

The heat capacity comes to 1.87 MJ/(m³ K), and the last column to 0.788 W/(m K). The mean mode moves at 0.54 km/s and has a width of 0.21 THz, against a mean spacing between branches of 15.46/66 = 0.23 THz. Weighted by the particle conductivity, the median speed is 2.75 km/s, the median lifetime 4.4 ps and the median mean free path 12 nm.

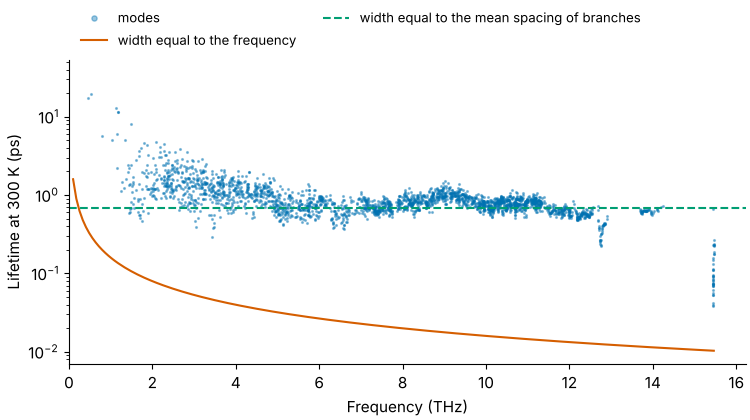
The lifetimes at 300 K of 2,500 modes of F1, picked at random from the mesh's distinct wave vectors. Modes below the dashed line overlap their neighbours, as do some above it where branches crowd. Below the solid line a mode would hardly oscillate, and none of those drawn lies there. The short lifetimes in flat branches from 15.5 THz up are probably artefacts of the rule for isotopes, which fails there.

#### The conductivity

Conductivities are in W/(m K). x, y and z are the Cartesian axes in which the conventional cell's unit vectors are a = (1.000, 0.004, −0.006), b = (0.497, 0.868, −0.006), c = (0.127, 0.244, 0.961).

| T (K) | xx | yy | zz | yz | xz | xy | Mean as particles | Mean between branches | Mean in total | Width ÷ frequency, capped at 100%, mean by heat capacity |
| --- | --- | --- | --- | --- | --- | --- | --- | --- | --- | --- |
| 50 | 9.828 | 7.329 | 2.938 | −0.118 | −0.833 | 1.191 | 6.675 | 0.024 | 6.698 | 0.5% |
| 100 | 3.869 | 3.086 | 1.269 | −0.021 | −0.287 | 0.401 | 2.623 | 0.119 | 2.742 | 1.1% |
| 150 | 2.534 | 2.107 | 0.922 | −0.011 | −0.182 | 0.237 | 1.642 | 0.212 | 1.854 | 1.6% |
| 200 | 1.973 | 1.690 | 0.786 | −0.008 | −0.142 | 0.170 | 1.202 | 0.281 | 1.483 | 2.1% |
| 300 | 1.474 | 1.311 | 0.673 | −0.006 | −0.108 | 0.112 | 0.788 | 0.365 | 1.153 | 3.0% |
| 400 | 1.242 | 1.131 | 0.626 | −0.006 | −0.093 | 0.085 | 0.588 | 0.411 | 1.000 | 4.0% |
| 500 | 1.107 | 1.023 | 0.602 | −0.005 | −0.084 | 0.070 | 0.470 | 0.441 | 0.911 | 5.0% |
| 600 | 1.017 | 0.951 | 0.588 | −0.005 | −0.079 | 0.060 | 0.391 | 0.461 | 0.852 | 6.0% |
| 750 | 0.927 | 0.877 | 0.577 | −0.006 | −0.073 | 0.050 | 0.313 | 0.481 | 0.794 | 7.4% |
| 900 | 0.866 | 0.827 | 0.572 | −0.006 | −0.069 | 0.043 | 0.261 | 0.495 | 0.755 | 8.9% |

At 300 K the principal values are 0.659, 1.26 and 1.54, and the terms between branches give 32% of the mean. From 300 to 600 K the mean goes as T to the power −0.44, where particles with a classical heat capacity would give −1. The value at 50 K hangs on few modes, and is the least sure.

With the heat capacity C, the mean conductivity gives the diffusivity κ/C, which sets how fast a change of temperature spreads, and the effusivity √(κC), which sets how much heat a surface takes up.

| T (K) | κ (W/(m K)) | C (MJ/(m³ K)) | Diffusivity (mm²/s) | Effusivity (W √s/(m² K)) |
| --- | --- | --- | --- | --- |
| 100 | 2.74 | 0.906 | 3.03 | 1580 |
| 300 | 1.15 | 1.87 | 0.615 | 1470 |
| 600 | 0.852 | 2.08 | 0.411 | 1330 |

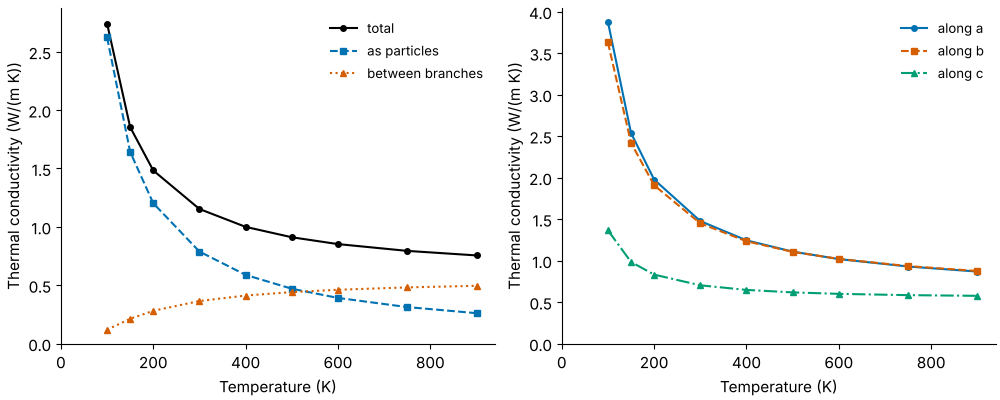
The lattice's thermal conductivity of F1, from the first run (on a mesh, with Lorentzian lines), as the mean over directions with its two parts (left), and in total along the conventional cell's axes (right).

#### Which phonons carry it

| Frequency (THz) | Particle conductivity at 300 K (mW/(m K)) |
| --- | --- |
| 0.00 to 0.77 | 131.2 |
| 0.77 to 1.55 | 297.8 |
| 1.55 to 2.32 | 145.9 |
| 2.32 to 3.09 | 53.5 |
| 3.09 to 3.87 | 45.2 |
| 3.87 to 4.64 | 36.9 |
| 4.64 to 5.41 | 17.9 |
| 5.41 to 6.19 | 12.9 |
| 6.19 to 6.96 | 8.5 |
| 6.96 to 7.73 | 7.5 |
| 7.73 to 8.51 | 5.4 |
| 8.51 to 9.28 | 5.1 |
| 9.28 to 10.05 | 6.4 |
| 10.05 to 10.83 | 4.7 |
| 10.83 to 11.60 | 4.1 |
| 11.60 to 12.37 | 2.4 |
| 12.37 to 13.15 | 0.7 |
| 13.15 to 13.92 | 0.9 |
| 13.92 to 14.69 | 1.1 |
| 14.69 to 15.47 | 0.0 |

| Mean free path up to (nm) | Share of the particle conductivity |
| --- | --- |
| 0.24 | 0.9% |
| 0.48 | 5.0% |
| 0.96 | 12.4% |
| 1.9 | 21.1% |
| 3.9 | 31.3% |
| 7.7 | 41.8% |
| 15 | 54.1% |
| 31 | 68.5% |
| 62 | 81.4% |
| 124 | 94.5% |

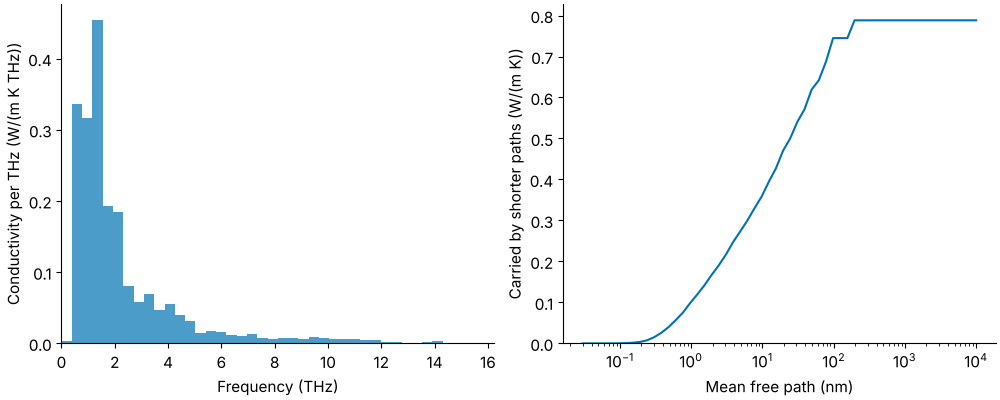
Which phonons of F1 carry the particle part of the conductivity at 300 K, by frequency (left) and accumulated over mean free path (right). Half of it comes from under 1.4 THz, and half from paths shorter than 12 nm.

Walls a distance L apart add a rate of about v/L to each mode. This is the mean conductivity with them, taking the terms between branches as unchanged, beside that of an isotopically pure crystal.

| T (K) | Large crystal | L = 10 nm | L = 30 nm | L = 100 nm | L = 1,000 nm | No isotopes |
| --- | --- | --- | --- | --- | --- | --- |
| 100 | 2.74 | 0.772 | 1.18 | 1.69 | 2.47 | 2.78 |
| 300 | 1.15 | 0.748 | 0.881 | 1.01 | 1.13 | 1.16 |
| 600 | 0.852 | 0.698 | 0.759 | 0.809 | 0.846 | 0.854 |

#### Convergence

At 300 K, as means over directions in W/(m K):

| Run | Wave vectors | Range of the constants (Å) | As particles | Between branches | Total |
| --- | --- | --- | --- | --- | --- |
| Main | 324 | 6.05 | 0.788 | 0.365 | 1.153 |
| Coarser mesh | 108 | 6.05 | 0.638 | 0.367 | 1.005 |
| Coarser mesh and shorter range | 108 | 4.96 | 0.583 | 0.369 | 0.953 |

The runs' differences give an error bar on the mean at 300 K. Where the finer mesh gives more, what a mesh misses is taken to go as its spacing.

| Source | Arithmetic | Change (W/(m K)) |
| --- | --- | --- |
| Mesh, carried on to an endless one | (1.153 − 1.005)/(∛(324/108) − 1) | 0.335 |
| Range of the constants | 0.953 − 1.005 | −0.052 |

The root of the sum of their squares is 0.339 W/(m K).

A finite mesh misses the longest sound waves, and relaxation times treat collisions that keep the crystal momentum as if they resisted the flow. Both tend to make the value too low, and leaving out four-phonon scattering and defects makes it too high.

### The polymorph's values

At 300 K the mean is 1.2 ± 0.3 W/(m K). That bar is the mean's alone, and covers the mesh and the range of the third-order constants, but those constants weren't tested against DFT for F1. It doesn't cover the harmonic supercell's size, four-phonon scattering, the shift of frequencies with temperature or defects, which may matter more.

At 300 K F1 conducts 1.48, 1.45 and 0.702 W/(m K) along its conventional axes a, b and c. Half of its particle part comes from mean free paths under 12 nm, and grains of 30 nm would bring the mean down to 0.881 W/(m K).

In F1 a coarser mesh changes the value at 300 K by −13%, so it isn't converged to better than that. The potential has no spins, so magnetic order, its heat capacity and its coupling to the lattice are left out. For Se in F1 50% of the rms force isn't harmonic at 600 K, so that element's motion is rough from there. No separate long-range electric term is added to the phonons, so the splitting of longitudinal from transverse optical modes is missing at Γ and rough near it. The values are for a perfect crystal, and assume that the phase survives at each temperature.



## Inelastic neutron scattering of polymorph F1

The phonons here are calculated in the learned interatomic potential that was used for the structure search.

A neutron that creates a phonon loses that phonon's energy, so the scattering at each momentum transfer Q maps the spectrum. For one mode of angular frequency ω and eigenvector e, the strength is |Σ b·exp(−Q·U·Q/2)·(Q·e)/√m|²·(n + 1)·ħ/(2ω). Σ runs over the primitive cell's N atoms, b is the natural element's coherent scattering length in pymatgen's table, U the atom's mean square displacement, m its mass and n the mode's occupation. The dynamical matrix is taken at Q with the atoms' positions in its phases, so e already holds the phase factor through which the atoms interfere. S(Q, E) is the sum of the strengths in an energy bin, averaged over the directions of Q, and divided by N and by the bin's width. Modes under 0.1 THz are left out.

Polymorph F1's values are those of ordering F1-1 (P1, 22 atoms) alone. It stands for 99% of the weight at 300 K, which is its own and that of any other orderings that weren't calculated and are assigned to it. It is periodic, so disorder among the sites isn't included.

### Polymorph F1

The phonons are the learned potential's, from a supercell of 2112 atoms. In each of 40 shells of Q, 0.25 1/Å thick, 100 vectors were drawn at random. The table gives S(Q, E) in thousandths of fm² per meV and atom, averaged over ranges of Q in 1/Å. Empty rows are skipped. Below the optical modes the scattering comes from few of the vectors, and is the least sure. Warming fills the low modes, but its thermal factor also weakens every one-phonon line, so the warm spectrum can lie under the cold one at high energies.

| Energy (meV) | 20 K, Q 0 to 2 | 20 K, Q 2 to 4 | 20 K, Q 4 to 6 | 20 K, Q 6 to 8 | 20 K, Q 8 to 10 | 300 K, Q 2 to 10 |
| --- | --- | --- | --- | --- | --- | --- |
| 0.0 to 1.7 | 0.0 | 0.4 | 1.6 | 7.9 | 27.0 | 57.6 |
| 1.7 to 3.3 | 0.4 | 1.4 | 8.5 | 14.2 | 20.0 | 55.7 |
| 3.3 to 5.0 | 0.3 | 4.7 | 9.5 | 18.4 | 28.1 | 55.3 |
| 5.0 to 6.7 | 0.9 | 13.7 | 29.7 | 51.2 | 88.6 | 117.8 |
| 6.7 to 8.3 | 1.5 | 16.2 | 44.6 | 70.5 | 108.3 | 128.2 |
| 8.3 to 10.0 | 2.2 | 25.8 | 56.8 | 102.4 | 150.2 | 151.4 |
| 10.0 to 11.6 | 2.0 | 23.8 | 54.7 | 94.2 | 140.7 | 123.7 |
| 11.6 to 13.3 | 1.8 | 22.1 | 50.2 | 86.2 | 128.6 | 103.5 |
| 13.3 to 15.0 | 1.4 | 18.1 | 39.8 | 67.9 | 104.1 | 77.5 |
| 15.0 to 16.6 | 1.0 | 12.7 | 30.3 | 50.9 | 76.4 | 54.3 |
| 16.6 to 18.3 | 0.9 | 11.0 | 23.3 | 43.0 | 66.9 | 44.1 |
| 18.3 to 20.0 | 1.0 | 9.3 | 24.3 | 40.9 | 61.4 | 39.5 |
| 20.0 to 21.6 | 1.0 | 7.8 | 18.8 | 33.1 | 47.8 | 29.1 |
| 21.6 to 23.3 | 0.8 | 5.5 | 14.3 | 26.8 | 39.9 | 22.6 |
| 23.3 to 24.9 | 0.9 | 6.7 | 16.6 | 29.8 | 41.9 | 24.4 |
| 24.9 to 26.6 | 0.7 | 4.8 | 12.4 | 21.9 | 31.6 | 16.6 |
| 26.6 to 28.3 | 0.6 | 3.8 | 9.8 | 17.5 | 27.6 | 12.7 |
| 28.3 to 29.9 | 0.6 | 3.7 | 9.7 | 17.8 | 23.7 | 12.4 |
| 29.9 to 31.6 | 0.8 | 5.5 | 13.8 | 26.3 | 40.7 | 19.6 |
| 31.6 to 33.3 | 0.6 | 3.9 | 10.5 | 19.1 | 27.2 | 13.8 |
| 33.3 to 34.9 | 1.1 | 6.3 | 16.0 | 30.1 | 45.0 | 20.7 |
| 34.9 to 36.6 | 0.8 | 5.0 | 13.3 | 23.6 | 35.0 | 16.4 |
| 36.6 to 38.2 | 0.6 | 3.5 | 9.8 | 17.7 | 25.4 | 12.5 |
| 38.2 to 39.9 | 0.7 | 4.0 | 10.8 | 19.5 | 29.5 | 13.2 |
| 39.9 to 41.6 | 1.0 | 5.0 | 13.1 | 25.3 | 36.2 | 15.6 |
| 41.6 to 43.2 | 1.6 | 6.9 | 20.8 | 37.0 | 54.9 | 22.8 |
| 43.2 to 44.9 | 1.2 | 5.6 | 16.3 | 28.6 | 43.6 | 17.7 |
| 44.9 to 46.6 | 0.9 | 4.5 | 12.1 | 22.3 | 31.9 | 13.4 |
| 46.6 to 48.2 | 0.4 | 1.9 | 5.3 | 9.1 | 12.8 | 5.7 |
| 48.2 to 49.9 | 0.5 | 2.3 | 6.3 | 12.2 | 16.9 | 7.3 |
| 49.9 to 51.5 | 0.6 | 2.4 | 7.3 | 13.5 | 17.8 | 7.4 |
| 51.5 to 53.2 | 0.5 | 2.3 | 6.5 | 12.5 | 16.7 | 7.2 |
| 53.2 to 54.9 | 0.0 | 0.2 | 0.5 | 1.0 | 1.4 | 0.6 |
| 56.5 to 58.2 | 0.1 | 0.4 | 1.0 | 2.0 | 3.2 | 1.4 |
| 58.2 to 59.9 | 0.0 | 0.1 | 0.2 | 0.4 | 0.7 | 0.3 |
| 63.2 to 64.9 | 0.2 | 0.6 | 2.0 | 3.1 | 5.5 | 2.3 |

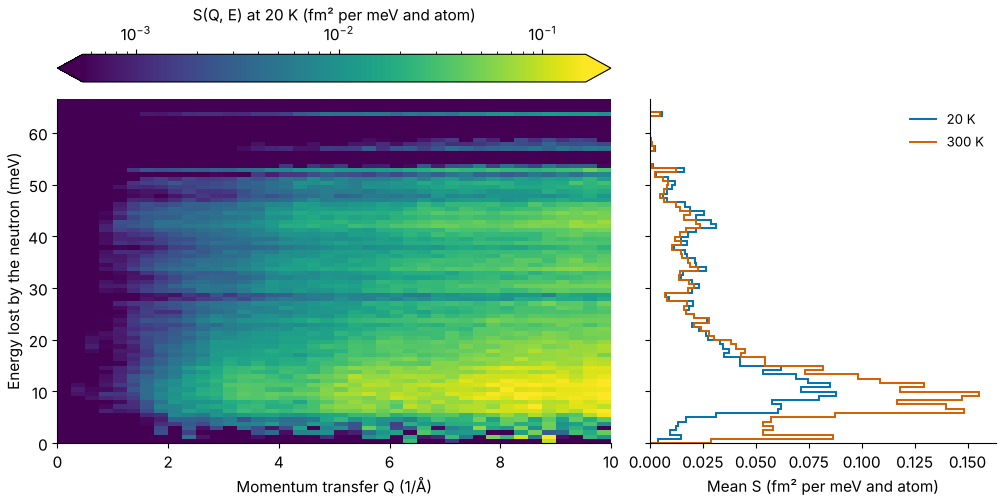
The coherent one-phonon scattering by a powder of F1 at 20 K (left, on a logarithmic scale), and its mean over Q from 2 to 10 1/Å at two temperatures (right). The speckle comes from sampling 100 vectors in each shell of Q.

These are the peaks of the mean spectrum at 20 K. A peak is a bin, 0.83 meV wide, that stands over three combined standard errors above the dip between it and any higher one. The search starts after the first bin that lies wholly above 0.1 THz, and at most the ten highest are listed.

| Energy (meV) | THz | S (fm² per meV and atom) | Standard error of S over ten batches of directions |
| --- | --- | --- | --- |
| 9.6 | 2.31 | 0.0878 | ±0.0016 |
| 11.2 | 2.71 | 0.0851 | ±0.0016 |
| 14.6 | 3.52 | 0.0617 | ±0.0017 |
| 23.7 | 5.73 | 0.0269 | ±0.0005 |
| 27.0 | 6.53 | 0.0203 | ±0.0007 |
| 30.3 | 7.34 | 0.0232 | ±0.0006 |
| 33.7 | 8.14 | 0.0267 | ±0.0004 |
| 38.7 | 9.35 | 0.0173 | ±0.0004 |
| 42.0 | 10.15 | 0.0311 | ±0.0005 |
| 44.5 | 10.76 | 0.0254 | ±0.0005 |

### Limits

As a test, six supercells were drawn from the harmonic phonons' own distribution of displacements, with zero-point motion. This is the rms force that the harmonic constants miss in them, as a share of the whole, at the first of 100, 300 and 600 K where it passes 40%. The test's supercell is smaller than the phonons', and has harmonic constants of its own. A large share need not shift an element's mean frequency much.

| T (K) | All atoms of F1 | Mg | S | V | Se |
| --- | --- | --- | --- | --- | --- |
| 600 | 35% | 44% | 32% | 33% | 50% |

The bars cover the sampling alone. Incoherent scattering, absorption, scattering by several phonons and the modes' widths are left out, as is which Q and E an instrument can reach. For Se in F1 50% of the rms force isn't harmonic at 600 K, so that element's motion is rough from there. No separate long-range electric term is added to the phonons, so the splitting of longitudinal from transverse optical modes is missing at Γ and rough near it. The potential has no spins, and magnetic scattering is left out.

## Powder patterns and thermal motion of polymorph F1

DFT here is VASP in r²SCAN+rVV10.

The phonons here are calculated in the learned interatomic potential that was used for the structure search.

A powder pattern is how a laboratory would recognise the phase. The lines' places follow from the cell by Bragg's law, λ = 2d sin θ, and their strengths from the structure factor F = Σ f·exp(−2π² g·U·g)·exp(2πi g·r), summed over the atoms. Here g is the reciprocal vector of length 1/d, r an atom's place, U its tensor of mean square displacements, and f its scattering strength. For X-rays f starts at the atomic number and falls with sin θ/λ, and for neutrons it's a fixed length, which doesn't grow with the atomic number. Both come from standard tables for neutral, natural atoms. The wavelength is set to λ = 1.5406 Å (copper Kα₁) throughout.

Polymorph F1's values are those of ordering F1-1 (P1, 22 atoms) alone. It stands for 99% of the weight at 300 K, which is its own and that of any other orderings that weren't calculated and are assigned to it. It is periodic, so disorder among the sites isn't included.

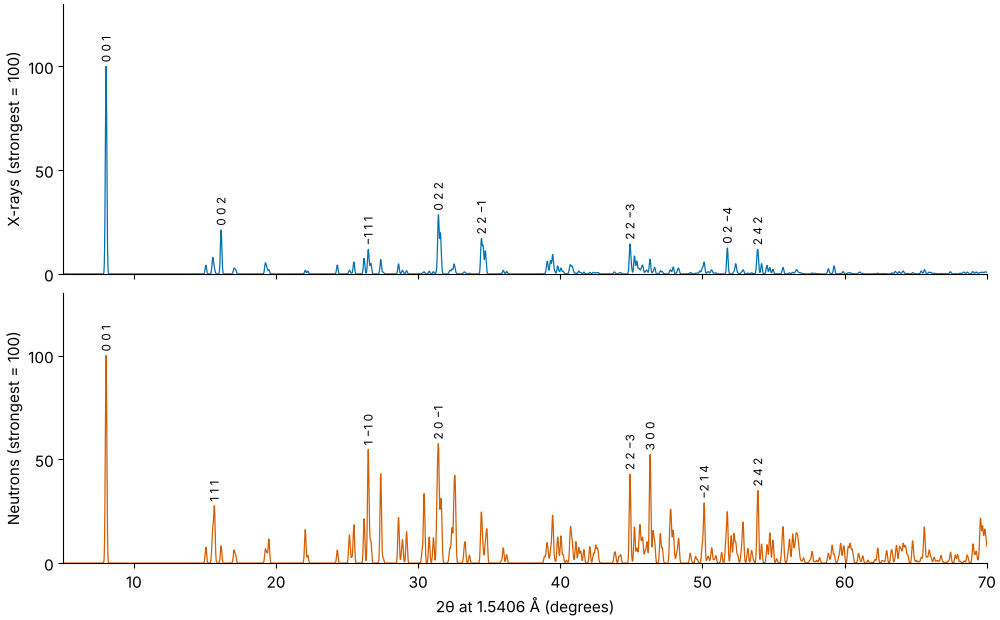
The calculated powder pattern of F1, for X-rays (top) and neutrons (bottom). Lines are given a full width of 0.12°, and some strong peaks are labelled, in the conventional cell of F1, by the reflection that adds the most at their top.

### Polymorph F1

DFT's static cell, in P1, has a = 6.739, b = 6.776 and c = 11.408 Å, with α = 73.4°, β = 82.4° and γ = 60.3°. The thermal strain comes from the learned potential's phonons in twelve strained cells. To first order it is the elastic compliance times Σ E·γ/V, where E is a mode's energy with its zero-point part, γ its Grüneisen tensor and V the volume. At 300 K that gives 0.44%, 0.32% and 0.42% along a, b and c. The cell then has a = 6.770, b = 6.798 and c = 11.455 Å, with α = 73.3°, β = 82.2° and γ = 60.2°, which is 1.1% larger in volume. The fractional coordinates are left as DFT's.

#### Thermal motion

An atom of mass m has U = Σ E·e·e*/(m·ω²), averaged over the mesh's wave vectors and summed over the branches, where E is a mode's energy with its zero-point part and e the atom's part of its eigenvector. These come from the learned potential's harmonic phonons, on a mesh of 12×12×6. A finite mesh misses a little of the longest waves' motion. At 300 K the distinct sites have the following, in Å², with B = 8π²U for the mean.

| Element and Wyckoff letter | x | y | z | Least U | Middle | Greatest | Mean U | B |
| --- | --- | --- | --- | --- | --- | --- | --- | --- |
| Mg a | 0.6241 | 0.6320 | 0.7188 | 0.0087 | 0.0126 | 0.0153 | 0.0122 | 0.96 |
| Mg a | 0.8548 | 0.9643 | 0.4266 | 0.0113 | 0.0116 | 0.0245 | 0.0158 | 1.25 |
| Mg a | 0.5444 | 0.6638 | 0.3694 | 0.0097 | 0.0133 | 0.0363 | 0.0198 | 1.56 |
| Mg a | 0.2245 | 0.3414 | 0.3144 | 0.0103 | 0.0128 | 0.0193 | 0.0141 | 1.12 |
| Mg a | 0.2222 | 0.2840 | 0.6224 | 0.0103 | 0.0125 | 0.0274 | 0.0167 | 1.32 |
| S a | 0.8837 | 0.8410 | 0.0889 | 0.0058 | 0.0063 | 0.0064 | 0.0061 | 0.49 |
| S a | 0.9009 | 0.3142 | 0.1370 | 0.0073 | 0.0082 | 0.0086 | 0.0081 | 0.64 |
| S a | 0.3872 | 0.8212 | 0.1344 | 0.0070 | 0.0074 | 0.0093 | 0.0079 | 0.63 |
| S a | 0.2153 | 0.2943 | 0.8415 | 0.0068 | 0.0072 | 0.0077 | 0.0072 | 0.57 |
| S a | 0.2193 | 0.7785 | 0.8867 | 0.0063 | 0.0065 | 0.0094 | 0.0074 | 0.58 |
| S a | 0.7213 | 0.2754 | 0.8784 | 0.0062 | 0.0069 | 0.0090 | 0.0074 | 0.58 |
| S a | 0.8742 | 0.7342 | 0.2788 | 0.0066 | 0.0091 | 0.0097 | 0.0085 | 0.67 |
| S a | 0.8485 | 0.5973 | 0.5407 | 0.0081 | 0.0110 | 0.0162 | 0.0118 | 0.93 |
| S a | 0.1998 | 0.9912 | 0.4231 | 0.0099 | 0.0115 | 0.0135 | 0.0116 | 0.92 |
| S a | 0.3954 | 0.3313 | 0.1113 | 0.0064 | 0.0077 | 0.0086 | 0.0076 | 0.60 |
| S a | 0.7233 | 0.7922 | 0.8607 | 0.0068 | 0.0070 | 0.0083 | 0.0074 | 0.58 |
| S a | 0.4971 | 0.3110 | 0.4546 | 0.0086 | 0.0102 | 0.0159 | 0.0116 | 0.91 |
| V a | 0.0584 | 0.5149 | 0.9874 | 0.0052 | 0.0060 | 0.0072 | 0.0061 | 0.48 |
| V a | 0.5821 | 0.5657 | 0.0013 | 0.0071 | 0.0080 | 0.0146 | 0.0099 | 0.78 |
| V a | 0.5097 | 0.0620 | 0.9889 | 0.0055 | 0.0062 | 0.0071 | 0.0063 | 0.49 |
| V a | 0.0655 | 0.0859 | 0.9958 | 0.0048 | 0.0064 | 0.0087 | 0.0066 | 0.52 |
| Se a | 0.2026 | 0.8925 | 0.6663 | 0.0098 | 0.0113 | 0.0176 | 0.0129 | 1.02 |

| T (K) | Mean U of Mg | Mean U of S | Mean U of V | Mean U of Se |
| --- | --- | --- | --- | --- |
| 0 | 0.0041 | 0.0025 | 0.0018 | 0.0022 |
| 100 | 0.0065 | 0.0037 | 0.0030 | 0.0047 |
| 200 | 0.0109 | 0.0060 | 0.0050 | 0.0088 |
| 300 | 0.0157 | 0.0085 | 0.0072 | 0.0129 |
| 400 | 0.0207 | 0.0112 | 0.0095 | 0.0171 |
| 600 | 0.0307 | 0.0165 | 0.0141 | 0.0256 |
| 900 | 0.0458 | 0.0245 | 0.0210 | 0.0383 |

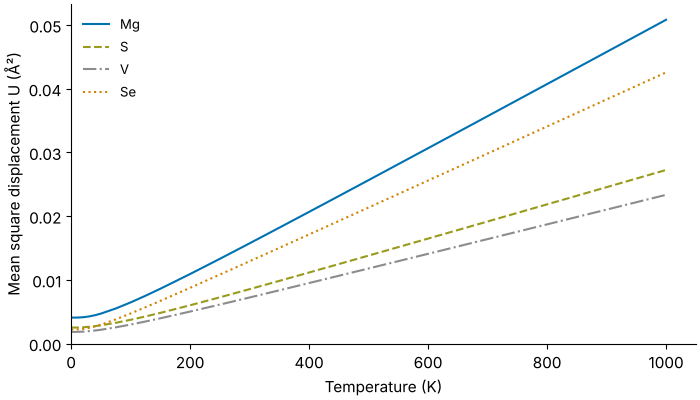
The harmonic mean square displacement along one direction in F1, averaged over directions and over each element's atoms. What remains at 0 K is zero-point motion.

#### The strongest X-ray line, worked through

For 0 0 1, d = 10.9743 Å, so 2θ = 8.05° and sin θ/λ = 0.0456 per Å. Each element's sum is over its atoms in the calculated cell of 22, and holds their phases and thermal factors.

| Element | f (electrons) | Sum, real part | Imaginary part |
| --- | --- | --- | --- |
| Mg | 11.59 | −2.874 | 0.415 |
| S | 15.57 | 2.599 | 1.202 |
| V | 22.34 | 3.990 | −0.167 |
| Se | 33.40 | −0.501 | −0.863 |

Adding f times each sum gives |F| = 80.1 electrons. The line's strength is |F|² times the number of equivalent reflections, 2, times the Lorentz and polarisation factor (1 + cos²2θ)/(sin²θ·cos θ) = 403.0. Neutrons have the same form without the factor 1 + cos²2θ.

#### Lines

From 2θ = 3.1° to 70°, 301 distinct reflections reach 1% of the strongest for X-rays or for neutrons. These are the 150 strongest. Reflections that overlap are listed apart.

| h k l | d (Å) | 2θ (°) | Equivalents | X-ray F (electrons) | X-ray strength (strongest = 100) | Neutron F (fm) | Neutron strength (strongest = 100) |
| --- | --- | --- | --- | --- | --- | --- | --- |
| 0 0 1 | 10.9743 | 8.05 | 2 | 80.1 | 100.0 | 13.6 | 100.0 |
| 1 0 0 | 5.8747 | 15.07 | 2 | 30.9 | 4.2 | 7.0 | 7.6 |
| 0 1 0 | 5.7045 | 15.52 | 2 | 22.7 | 2.1 | 6.9 | 7.1 |
| 0 1 1 | 5.6899 | 15.56 | 2 | 18.4 | 1.4 | 5.2 | 4.0 |
| 1 1 0 | 5.6876 | 15.57 | 2 | 34.3 | 4.8 | 6.4 | 6.0 |
| 1 1 1 | 5.6506 | 15.67 | 2 | 22.8 | 2.1 | 13.5 | 26.2 |
| 0 0 2 | 5.4872 | 16.14 | 2 | 74.6 | 21.2 | 7.8 | 8.3 |
| 1 0 −1 | 5.1966 | 17.05 | 2 | 28.2 | 2.7 | 7.0 | 6.0 |
| 1 1 −1 | 4.6071 | 19.25 | 2 | 37.3 | 3.7 | 7.6 | 5.5 |
| 0 1 2 | 4.5810 | 19.36 | 2 | 31.6 | 2.6 | 6.7 | 4.2 |
| 1 1 2 | 4.5486 | 19.50 | 2 | 27.7 | 2.0 | 11.1 | 11.5 |
| 1 0 −2 | 4.0261 | 22.06 | 2 | 29.4 | 1.7 | 14.8 | 16.1 |
| 0 0 3 | 3.6581 | 24.31 | 2 | 51.1 | 4.3 | 10.1 | 6.3 |
| 1 1 −2 | 3.5373 | 25.16 | 2 | 28.6 | 1.2 | 14.2 | 11.6 |
| 1 1 3 | 3.4932 | 25.48 | 2 | 62.4 | 5.8 | 18.2 | 18.4 |
| 1 2 1 | 3.3987 | 26.20 | 2 | 73.5 | 7.6 | 20.1 | 21.3 |
| −1 1 1 | 3.3632 | 26.48 | 2 | 66.3 | 6.0 | 22.6 | 26.5 |
| 1 −1 0 | 3.3615 | 26.49 | 2 | 63.4 | 5.5 | 22.9 | 27.2 |
| 2 1 0 | 3.3511 | 26.58 | 2 | 35.5 | 1.7 | 11.3 | 6.5 |
| 2 1 1 | 3.3389 | 26.68 | 2 | 59.7 | 4.8 | 13.8 | 9.8 |
| 1 2 0 | 3.2562 | 27.37 | 2 | 73.9 | 7.0 | 29.7 | 43.1 |
| 1 0 −3 | 3.1165 | 28.62 | 2 | 64.8 | 4.9 | 22.1 | 22.0 |
| −1 1 2 | 3.0872 | 28.90 | 2 | 34.3 | 1.3 | 11.6 | 5.9 |
| 2 1 2 | 3.0576 | 29.18 | 2 | 37.4 | 1.6 | 18.7 | 15.1 |
| 0 2 1 | 2.9497 | 30.28 | 2 | 15.9 | 0.3 | 11.1 | 5.0 |
| 2 0 0 | 2.9373 | 30.41 | 2 | 29.6 | 0.9 | 22.7 | 20.6 |
| 2 2 1 | 2.9340 | 30.44 | 2 | 14.4 | 0.2 | 19.2 | 14.7 |
| 1 2 −1 | 2.9030 | 30.77 | 2 | 37.2 | 1.4 | 17.9 | 12.5 |
| 1 2 3 | 2.8758 | 31.07 | 2 | 33.3 | 1.1 | 17.9 | 12.3 |
| 0 2 0 | 2.8522 | 31.34 | 2 | 43.4 | 1.8 | 30.2 | 34.4 |
| 0 2 2 | 2.8449 | 31.42 | 2 | 118.6 | 13.3 | 14.6 | 8.0 |
| 2 2 0 | 2.8438 | 31.43 | 2 | 115.7 | 12.7 | 14.5 | 7.9 |
| 2 0 −1 | 2.8431 | 31.44 | 2 | 46.0 | 2.0 | 30.6 | 35.0 |
| 2 0 1 | 2.8318 | 31.57 | 2 | 141.1 | 18.7 | 23.2 | 20.0 |
| 2 2 2 | 2.8253 | 31.64 | 2 | 41.1 | 1.6 | 23.5 | 20.4 |
| 0 1 −3 | 2.7746 | 32.24 | 2 | 43.3 | 1.7 | 13.7 | 6.7 |
| 0 1 4 | 2.7629 | 32.38 | 2 | 50.3 | 2.2 | 21.6 | 16.5 |
| 1 1 4 | 2.7506 | 32.53 | 2 | 71.4 | 4.5 | 28.6 | 28.8 |
| 0 0 4 | 2.7436 | 32.61 | 2 | 35.9 | 1.1 | 29.8 | 31.1 |
| −1 1 3 | 2.6915 | 33.26 | 2 | 25.2 | 0.5 | 12.6 | 5.4 |
| 1 −1 2 | 2.6870 | 33.32 | 2 | 21.3 | 0.4 | 13.6 | 6.2 |
| 2 1 3 | 2.6647 | 33.61 | 2 | 20.2 | 0.3 | 10.7 | 3.8 |
| 0 2 −1 | 2.6036 | 34.42 | 2 | 16.7 | 0.2 | 16.6 | 8.7 |
| 2 2 −1 | 2.6016 | 34.45 | 2 | 142.8 | 15.8 | 19.6 | 12.2 |
| 2 0 −2 | 2.5983 | 34.49 | 2 | 21.6 | 0.4 | 14.8 | 6.9 |
| 0 2 3 | 2.5926 | 34.57 | 2 | 127.6 | 12.6 | 12.6 | 5.0 |
| 2 0 2 | 2.5810 | 34.73 | 2 | 120.3 | 11.1 | 17.1 | 9.1 |
| 2 2 3 | 2.5734 | 34.83 | 2 | 20.9 | 0.3 | 22.3 | 15.4 |
| 1 0 −4 | 2.4935 | 35.99 | 2 | 50.0 | 1.8 | 15.9 | 7.3 |
| 1 −1 3 | 2.3038 | 39.07 | 2 | 48.3 | 1.4 | 16.2 | 6.6 |
| 0 2 4 | 2.2905 | 39.30 | 2 | 102.1 | 6.1 | 13.6 | 4.6 |
| 2 1 4 | 2.2863 | 39.38 | 2 | 40.6 | 1.0 | 13.9 | 4.8 |
| 2 0 3 | 2.2814 | 39.47 | 2 | 125.6 | 9.1 | 29.7 | 21.8 |
| 1 1 −4 | 2.2625 | 39.81 | 2 | 79.4 | 3.6 | 22.1 | 11.9 |
| 0 1 5 | 2.2497 | 40.05 | 2 | 71.1 | 2.8 | 23.3 | 13.1 |
| 1 1 5 | 2.2416 | 40.20 | 2 | 48.4 | 1.3 | 13.0 | 4.0 |
| 2 3 1 | 2.2136 | 40.73 | 2 | 33.7 | 0.6 | 18.1 | 7.6 |
| 2 3 2 | 2.2083 | 40.83 | 2 | 50.0 | 1.3 | 17.4 | 7.1 |
| 0 0 5 | 2.1949 | 41.09 | 2 | 29.4 | 0.5 | 21.2 | 10.4 |
| 1 −2 0 | 2.1849 | 41.29 | 2 | 40.7 | 0.9 | 14.4 | 4.7 |
| 3 2 0 | 2.1773 | 41.44 | 2 | 36.8 | 0.7 | 15.9 | 5.7 |
| 3 2 2 | 2.1664 | 41.66 | 2 | 42.0 | 0.9 | 17.1 | 6.5 |
| 1 2 −3 | 2.1459 | 42.07 | 2 | 39.1 | 0.8 | 19.0 | 7.9 |
| 2 3 0 | 2.1334 | 42.33 | 2 | 29.6 | 0.4 | 13.7 | 4.1 |
| 1 3 3 | 2.1256 | 42.50 | 2 | 19.0 | 0.2 | 13.3 | 3.8 |
| 2 3 3 | 2.1194 | 42.63 | 2 | 34.4 | 0.6 | 17.3 | 6.5 |
| 3 2 3 | 2.0453 | 44.25 | 2 | 37.5 | 0.6 | 13.9 | 3.9 |
| 2 2 −3 | 2.0172 | 44.90 | 2 | 177.6 | 13.6 | 46.2 | 42.0 |
| 0 2 5 | 2.0038 | 45.22 | 2 | 142.5 | 8.6 | 29.9 | 17.4 |
| 2 0 4 | 1.9970 | 45.38 | 2 | 119.9 | 6.1 | 18.7 | 6.7 |
| −2 1 3 | 1.9880 | 45.59 | 2 | 43.6 | 0.8 | 28.8 | 15.9 |
| −1 1 5 | 1.9838 | 45.70 | 2 | 68.7 | 2.0 | 18.4 | 6.5 |
| 1 −1 4 | 1.9806 | 45.78 | 2 | 58.6 | 1.4 | 15.0 | 4.3 |
| 1 3 4 | 1.9792 | 45.81 | 2 | 73.5 | 2.2 | 19.4 | 7.1 |
| 2 3 4 | 1.9733 | 45.95 | 2 | 37.5 | 0.6 | 15.6 | 4.6 |
| 2 1 5 | 1.9673 | 46.10 | 2 | 57.7 | 1.4 | 21.9 | 9.0 |
| 0 3 1 | 1.9595 | 46.30 | 2 | 103.2 | 4.3 | 36.3 | 24.5 |
| 3 0 0 | 1.9582 | 46.33 | 2 | 82.3 | 2.7 | 36.5 | 24.9 |
| 0 3 2 | 1.9577 | 46.34 | 2 | 34.6 | 0.5 | 18.1 | 6.1 |
| 3 3 1 | 1.9506 | 46.52 | 2 | 46.1 | 0.8 | 28.3 | 14.8 |
| 3 3 2 | 1.9461 | 46.63 | 2 | 87.8 | 3.1 | 23.1 | 9.9 |
| 3 0 −1 | 1.9304 | 47.03 | 2 | 63.0 | 1.5 | 27.8 | 14.1 |
| 3 0 1 | 1.9251 | 47.17 | 2 | 54.3 | 1.1 | 19.8 | 7.1 |
| 1 −2 2 | 1.9042 | 47.72 | 2 | 63.5 | 1.5 | 29.2 | 15.1 |
| 0 3 0 | 1.9015 | 47.80 | 2 | 43.1 | 0.7 | 30.8 | 16.7 |
| 1 1 −5 | 1.8967 | 47.92 | 2 | 42.5 | 0.7 | 15.1 | 4.0 |
| 3 3 0 | 1.8959 | 47.95 | 2 | 81.7 | 2.5 | 21.7 | 8.3 |
| 0 1 6 | 1.8872 | 48.18 | 2 | 34.0 | 0.4 | 15.1 | 4.0 |
| 1 1 6 | 1.8816 | 48.33 | 2 | 72.5 | 1.9 | 23.7 | 9.7 |
| 1 2 −4 | 1.8527 | 49.14 | 2 | 42.7 | 0.6 | 16.7 | 4.7 |
| 1 3 −2 | 1.8234 | 49.98 | 2 | 83.9 | 2.4 | 19.2 | 6.1 |
| 3 1 −3 | 1.8195 | 50.09 | 2 | 90.4 | 2.8 | 25.3 | 10.5 |
| −2 1 4 | 1.8182 | 50.13 | 2 | 99.9 | 3.4 | 35.2 | 20.2 |
| 3 1 4 | 1.8007 | 50.65 | 2 | 70.4 | 1.6 | 20.5 | 6.8 |
| 3 3 4 | 1.7781 | 51.35 | 2 | 11.6 | 0.0 | 18.1 | 5.1 |
| 2 2 −4 | 1.7687 | 51.64 | 2 | 10.7 | 0.0 | 25.0 | 9.7 |
| 0 2 −4 | 1.7652 | 51.75 | 2 | 151.7 | 7.2 | 33.3 | 17.2 |
| 2 0 −5 | 1.7650 | 51.75 | 2 | 131.1 | 5.4 | 20.7 | 6.6 |
| 0 2 6 | 1.7566 | 52.02 | 2 | 13.3 | 0.1 | 29.3 | 13.2 |
| 2 0 5 | 1.7515 | 52.18 | 2 | 29.8 | 0.3 | 15.7 | 3.8 |
| 1 0 −6 | 1.7504 | 52.22 | 2 | 52.3 | 0.8 | 26.7 | 10.8 |
| 2 2 6 | 1.7466 | 52.34 | 2 | 126.8 | 4.9 | 25.1 | 9.6 |
| 1 0 6 | 1.7424 | 52.47 | 2 | 40.4 | 0.5 | 16.1 | 3.9 |
| 3 2 −3 | 1.7347 | 52.73 | 2 | 44.2 | 0.6 | 16.6 | 4.1 |
| 3 0 −3 | 1.7322 | 52.81 | 2 | 32.5 | 0.3 | 18.0 | 4.9 |
| 1 −2 3 | 1.7308 | 52.85 | 2 | 70.2 | 1.5 | 31.1 | 14.5 |
| 3 0 3 | 1.7207 | 53.19 | 2 | 30.1 | 0.3 | 19.7 | 5.8 |
| 3 2 5 | 1.7130 | 53.45 | 2 | 44.1 | 0.6 | 20.2 | 6.0 |
| −2 2 1 | 1.7012 | 53.85 | 2 | 154.4 | 6.8 | 29.5 | 12.7 |
| 2 4 2 | 1.6993 | 53.91 | 2 | 164.6 | 7.7 | 44.3 | 28.4 |
| 4 2 1 | 1.6923 | 54.15 | 2 | 132.7 | 5.0 | 25.3 | 9.2 |
| 2 −2 0 | 1.6807 | 54.56 | 2 | 73.8 | 1.5 | 20.9 | 6.2 |
| 4 2 0 | 1.6756 | 54.74 | 2 | 99.5 | 2.7 | 31.3 | 13.8 |
| 4 2 2 | 1.6694 | 54.96 | 2 | 76.5 | 1.6 | 18.1 | 4.6 |
| 3 3 5 | 1.6499 | 55.66 | 2 | 101.1 | 2.7 | 26.2 | 9.4 |
| 3 1 −4 | 1.6494 | 55.68 | 2 | 36.9 | 0.4 | 22.4 | 6.9 |
| 2 −1 4 | 1.6404 | 56.02 | 2 | 31.0 | 0.3 | 16.9 | 3.9 |
| 1 3 6 | 1.6374 | 56.12 | 2 | 42.8 | 0.5 | 28.5 | 11.0 |
| 3 1 5 | 1.6314 | 56.35 | 2 | 41.2 | 0.4 | 24.4 | 8.0 |
| 0 1 −6 | 1.6254 | 56.58 | 2 | 44.1 | 0.5 | 23.2 | 7.2 |
| 4 2 −1 | 1.6227 | 56.68 | 2 | 44.5 | 0.5 | 22.1 | 6.5 |
| −1 3 3 | 1.5960 | 57.72 | 2 | 39.7 | 0.4 | 19.8 | 5.1 |
| 2 2 −5 | 1.5614 | 59.12 | 2 | 12.3 | 0.0 | 25.8 | 8.3 |
| 2 0 6 | 1.5471 | 59.72 | 2 | 27.0 | 0.2 | 26.0 | 8.4 |
| 2 −2 2 | 1.5416 | 59.96 | 2 | 4.2 | 0.0 | 23.6 | 6.8 |
| 2 4 5 | 1.5350 | 60.24 | 2 | 29.3 | 0.2 | 19.2 | 4.5 |
| −1 3 4 | 1.5321 | 60.37 | 2 | 44.2 | 0.4 | 20.7 | 5.2 |
| 4 2 4 | 1.5288 | 60.51 | 2 | 13.1 | 0.0 | 21.2 | 5.4 |
| −2 1 6 | 1.4886 | 62.33 | 2 | 11.0 | 0.0 | 19.4 | 4.4 |
| 4 0 0 | 1.4687 | 63.27 | 2 | 18.8 | 0.1 | 19.6 | 4.4 |
| 0 4 3 | 1.4607 | 63.65 | 2 | 41.3 | 0.3 | 27.0 | 8.2 |
| 4 4 1 | 1.4566 | 63.85 | 2 | 41.3 | 0.3 | 24.0 | 6.4 |
| 4 0 1 | 1.4542 | 63.97 | 2 | 31.8 | 0.2 | 22.5 | 5.6 |
| 4 2 −3 | 1.4482 | 64.27 | 2 | 22.5 | 0.1 | 20.6 | 4.7 |
| 2 4 6 | 1.4379 | 64.78 | 2 | 43.9 | 0.4 | 26.0 | 7.4 |
| 0 4 4 | 1.4225 | 65.57 | 2 | 19.0 | 0.1 | 21.2 | 4.8 |
| 4 4 0 | 1.4219 | 65.60 | 2 | 23.4 | 0.1 | 22.6 | 5.5 |
| 4 0 −2 | 1.4216 | 65.62 | 2 | 100.3 | 1.8 | 22.9 | 5.6 |
| 1 1 8 | 1.4154 | 65.94 | 2 | 66.7 | 0.8 | 18.7 | 3.7 |
| 0 2 8 | 1.3814 | 67.78 | 2 | 32.1 | 0.2 | 19.5 | 3.9 |
| 2 0 7 | 1.3785 | 67.94 | 2 | 0.5 | 0.0 | 20.2 | 4.2 |
| −3 1 5 | 1.3595 | 69.02 | 2 | 55.5 | 0.5 | 20.8 | 4.3 |
| 4 4 5 | 1.3555 | 69.26 | 2 | 74.8 | 0.9 | 23.4 | 5.5 |
| 1 3 −5 | 1.3512 | 69.51 | 2 | 30.5 | 0.2 | 20.5 | 4.2 |
| 2 4 −3 | 1.3506 | 69.55 | 2 | 30.2 | 0.1 | 27.7 | 7.6 |
| 3 1 −6 | 1.3503 | 69.57 | 2 | 41.3 | 0.3 | 29.2 | 8.5 |
| 4 2 −4 | 1.3481 | 69.69 | 2 | 39.6 | 0.3 | 32.1 | 10.2 |
| −2 2 6 | 1.3457 | 69.84 | 2 | 28.3 | 0.1 | 23.3 | 5.4 |
| 4 3 6 | 1.3448 | 69.89 | 2 | 51.8 | 0.4 | 22.5 | 5.0 |
| 2 −2 4 | 1.3435 | 69.97 | 2 | 32.1 | 0.2 | 22.5 | 5.0 |

### Limits

As a test, six supercells were drawn from the harmonic phonons' own distribution of displacements, with zero-point motion. This is the rms force that the harmonic constants miss in them, as a share of the whole, at the first of 100, 300 and 600 K where it passes 40%. The test's supercell is smaller than the phonons', and has harmonic constants of its own. A large share need not shift an element's mean frequency much.

| T (K) | All atoms of F1 | Mg | S | V | Se |
| --- | --- | --- | --- | --- | --- |
| 600 | 35% | 44% | 32% | 33% | 50% |

Texture, absorption, anomalous scattering and diffuse scattering are left out. Each ordering is periodic, so lines that come only from its order would be weaker, broader or absent in a disordered sample. The neutron pattern is the nuclei's alone, with no magnetic lines. For Se in F1 50% of the rms force isn't harmonic at 600 K, so that element's motion is rough from there. No separate long-range electric term is added to the phonons, so the splitting of longitudinal from transverse optical modes is missing at Γ and rough near it.

## Local structure and the atoms' vibrations of polymorph F1

The phonons here are calculated in the learned interatomic potential that was used for the structure search.

Total scattering and X-ray absorption fine structure see distances between atoms, blurred by vibration. Neighbours tend to move together, so the blur is less than their separate motions would give. For two atoms joined by the unit vector d, the mean square relative displacement is σ² = d·U₁·d + d·U₂·d − 2⟨(d·u₁)(d·u₂)⟩, where U is an atom's own mean square displacement and the last term is summed over all the phonons with their phases.

Polymorph F1's values are those of ordering F1-1 (P1, 22 atoms) alone. It stands for 99% of the weight at 300 K, which is its own and that of any other orderings that weren't calculated and are assigned to it. It is periodic, so disorder among the sites isn't included.

### Polymorph F1

The phonons are the learned potential's, from a supercell of 2112 atoms and a mesh of 12×12×6 wave vectors. Distances are those of its static structure, with no thermal expansion.

#### Near contacts

Each row is a set of contacts that symmetry makes equal, in the first shell of its two elements. Two elements are listed if their shortest distance is within 1.25 times the larger of their nearest-neighbour distances. A shell ends at the widest gap in their distances that begins within 1.35 times the shortest. σ² is in Å². The last column is the share of the two atoms' separate motion at 300 K that their moving together removes.

| Pair | Length (Å) | In the primitive cell | σ² at 20 K | σ² at 100 K | σ² at 200 K | σ² at 300 K | σ² at 450 K | σ² at 600 K | Correlation |
| --- | --- | --- | --- | --- | --- | --- | --- | --- | --- |
| Mg–S | 2.351 | 1 | 0.0031 | 0.0031 | 0.0036 | 0.0043 | 0.0057 | 0.0073 | 78% |
| Mg–S | 2.383 | 1 | 0.0033 | 0.0034 | 0.0039 | 0.0048 | 0.0065 | 0.0083 | 78% |
| Mg–S | 2.392 | 1 | 0.0034 | 0.0035 | 0.0042 | 0.0052 | 0.0070 | 0.0090 | 78% |
| Mg–S | 2.406 | 1 | 0.0034 | 0.0035 | 0.0042 | 0.0053 | 0.0072 | 0.0093 | 68% |
| Mg–S | 2.411 | 1 | 0.0036 | 0.0037 | 0.0044 | 0.0056 | 0.0076 | 0.0097 | 78% |
| Mg–S | 2.421 | 1 | 0.0037 | 0.0037 | 0.0045 | 0.0056 | 0.0077 | 0.0099 | 75% |
| Mg–S | 2.434 | 1 | 0.0036 | 0.0038 | 0.0046 | 0.0059 | 0.0081 | 0.0105 | 70% |
| Mg–S | 2.435 | 1 | 0.0036 | 0.0037 | 0.0045 | 0.0057 | 0.0078 | 0.0100 | 74% |
| Mg–S | 2.446 | 1 | 0.0037 | 0.0038 | 0.0046 | 0.0059 | 0.0081 | 0.0104 | 71% |
| Mg–S | 2.470 | 1 | 0.0041 | 0.0044 | 0.0056 | 0.0073 | 0.0102 | 0.0132 | 74% |
| Mg–S | 2.472 | 1 | 0.0041 | 0.0044 | 0.0056 | 0.0074 | 0.0103 | 0.0133 | 64% |
| Mg–S | 2.472 | 1 | 0.0042 | 0.0044 | 0.0055 | 0.0072 | 0.0100 | 0.0129 | 78% |
| Mg–S | 2.488 | 1 | 0.0038 | 0.0040 | 0.0049 | 0.0063 | 0.0087 | 0.0113 | 71% |
| Mg–S | 2.497 | 1 | 0.0041 | 0.0043 | 0.0055 | 0.0071 | 0.0099 | 0.0128 | 65% |
| Mg–S | 2.531 | 1 | 0.0040 | 0.0043 | 0.0055 | 0.0071 | 0.0099 | 0.0128 | 62% |
| Mg–S | 2.562 | 1 | 0.0046 | 0.0051 | 0.0070 | 0.0094 | 0.0134 | 0.0175 | 60% |
| Mg–S | 2.586 | 1 | 0.0052 | 0.0066 | 0.0100 | 0.0139 | 0.0200 | 0.0263 | 45% |
| Mg–S | 2.652 | 1 | 0.0071 | 0.0097 | 0.0156 | 0.0222 | 0.0326 | 0.0431 | 49% |
| Mg–Se | 2.534 | 1 | 0.0031 | 0.0033 | 0.0042 | 0.0054 | 0.0076 | 0.0098 | 78% |
| Mg–Se | 2.607 | 1 | 0.0036 | 0.0039 | 0.0053 | 0.0071 | 0.0101 | 0.0132 | 78% |
| S–S | 2.070 | 1 | 0.0021 | 0.0021 | 0.0022 | 0.0025 | 0.0032 | 0.0040 | 80% |
| V–S | 2.294 | 1 | 0.0024 | 0.0025 | 0.0029 | 0.0037 | 0.0050 | 0.0064 | 73% |
| V–S | 2.309 | 1 | 0.0023 | 0.0023 | 0.0027 | 0.0033 | 0.0045 | 0.0057 | 74% |
| V–S | 2.316 | 1 | 0.0025 | 0.0025 | 0.0031 | 0.0038 | 0.0052 | 0.0067 | 73% |
| V–S | 2.316 | 1 | 0.0025 | 0.0026 | 0.0032 | 0.0040 | 0.0055 | 0.0071 | 72% |
| V–S | 2.316 | 1 | 0.0023 | 0.0023 | 0.0027 | 0.0033 | 0.0044 | 0.0056 | 74% |
| V–S | 2.325 | 1 | 0.0023 | 0.0024 | 0.0028 | 0.0034 | 0.0046 | 0.0059 | 73% |
| V–S | 2.341 | 1 | 0.0028 | 0.0031 | 0.0041 | 0.0054 | 0.0076 | 0.0099 | 73% |
| V–S | 2.352 | 1 | 0.0026 | 0.0027 | 0.0033 | 0.0042 | 0.0058 | 0.0075 | 71% |
| V–S | 2.359 | 1 | 0.0025 | 0.0026 | 0.0032 | 0.0040 | 0.0055 | 0.0070 | 71% |
| V–S | 2.366 | 1 | 0.0027 | 0.0028 | 0.0035 | 0.0045 | 0.0062 | 0.0080 | 72% |
| V–S | 2.390 | 1 | 0.0027 | 0.0028 | 0.0034 | 0.0043 | 0.0059 | 0.0077 | 71% |
| V–S | 2.395 | 1 | 0.0030 | 0.0033 | 0.0043 | 0.0056 | 0.0079 | 0.0103 | 70% |
| V–S | 2.396 | 1 | 0.0027 | 0.0028 | 0.0035 | 0.0044 | 0.0061 | 0.0079 | 70% |
| V–S | 2.418 | 1 | 0.0028 | 0.0030 | 0.0037 | 0.0048 | 0.0067 | 0.0087 | 66% |
| V–S | 2.427 | 1 | 0.0030 | 0.0032 | 0.0042 | 0.0056 | 0.0078 | 0.0101 | 61% |
| V–S | 2.431 | 1 | 0.0032 | 0.0036 | 0.0049 | 0.0065 | 0.0092 | 0.0120 | 66% |
| V–S | 2.451 | 1 | 0.0030 | 0.0034 | 0.0045 | 0.0060 | 0.0085 | 0.0111 | 71% |
| V–S | 2.455 | 1 | 0.0028 | 0.0030 | 0.0038 | 0.0049 | 0.0068 | 0.0088 | 64% |
| V–S | 2.456 | 1 | 0.0026 | 0.0027 | 0.0034 | 0.0043 | 0.0059 | 0.0076 | 64% |
| V–S | 2.457 | 1 | 0.0028 | 0.0030 | 0.0038 | 0.0049 | 0.0068 | 0.0089 | 66% |
| V–S | 2.473 | 1 | 0.0027 | 0.0028 | 0.0035 | 0.0046 | 0.0063 | 0.0082 | 62% |
| V–S | 2.491 | 1 | 0.0028 | 0.0029 | 0.0036 | 0.0047 | 0.0065 | 0.0085 | 60% |
| V–S | 2.495 | 1 | 0.0027 | 0.0028 | 0.0036 | 0.0046 | 0.0064 | 0.0082 | 57% |
| V–S | 2.506 | 1 | 0.0029 | 0.0032 | 0.0041 | 0.0054 | 0.0075 | 0.0098 | 57% |
| Se–S | 2.300 | 1 | 0.0025 | 0.0031 | 0.0043 | 0.0058 | 0.0083 | 0.0108 | 77% |
| Se–S | 2.821 | 1 | 0.0049 | 0.0072 | 0.0120 | 0.0173 | 0.0254 | 0.0337 | 37% |
| V–V | 2.676 | 1 | 0.0025 | 0.0028 | 0.0038 | 0.0051 | 0.0073 | 0.0095 | 52% |
| V–V | 2.726 | 1 | 0.0029 | 0.0035 | 0.0051 | 0.0070 | 0.0101 | 0.0133 | 42% |
| V–V | 2.927 | 1 | 0.0038 | 0.0054 | 0.0088 | 0.0126 | 0.0184 | 0.0244 | 25% |
| V–V | 2.934 | 1 | 0.0031 | 0.0037 | 0.0055 | 0.0076 | 0.0110 | 0.0145 | 39% |
| V–V | 3.104 | 1 | 0.0038 | 0.0052 | 0.0084 | 0.0120 | 0.0176 | 0.0232 | 26% |
| V–V | 3.140 | 1 | 0.0044 | 0.0065 | 0.0110 | 0.0159 | 0.0234 | 0.0310 | 32% |

Where a shell is narrow, a measurement sees its thermal σ² and the static variance of its lengths added together. By kind, and split at any gap of over 0.2 Å, these are:

| Pair | Contacts in the primitive cell | Mean length (Å) | Static variance (Å²) | Thermal σ² at 20 K (Å²) | At 300 K | Range of lengths (Å) | Range of σ² at 300 K |
| --- | --- | --- | --- | --- | --- | --- | --- |
| Mg–S | 18 | 2.467 | 0.0056 | 0.0040 | 0.0076 | 2.351 to 2.652 | 0.0043 to 0.0222 |
| Mg–Se | 2 | 2.571 | 0.0013 | 0.0034 | 0.0063 | 2.534 to 2.607 | 0.0054 to 0.0071 |
| S–S | 1 | 2.070 | 0.0000 | 0.0021 | 0.0025 | 2.070 to 2.070 | 0.0025 to 0.0025 |
| V–S | 24 | 2.397 | 0.0043 | 0.0027 | 0.0046 | 2.294 to 2.506 | 0.0033 to 0.0065 |
| Se–S from 2.30 Å | 1 | 2.300 | 0.0000 | 0.0025 | 0.0058 | 2.300 to 2.300 | 0.0058 to 0.0058 |
| Se–S from 2.82 Å | 1 | 2.821 | 0.0000 | 0.0049 | 0.0173 | 2.821 to 2.821 | 0.0173 to 0.0173 |
| V–V from 2.68 Å | 2 | 2.701 | 0.0006 | 0.0027 | 0.0061 | 2.676 to 2.726 | 0.0051 to 0.0070 |
| V–V from 2.93 Å | 4 | 3.026 | 0.0093 | 0.0038 | 0.0120 | 2.927 to 3.140 | 0.0076 to 0.0159 |

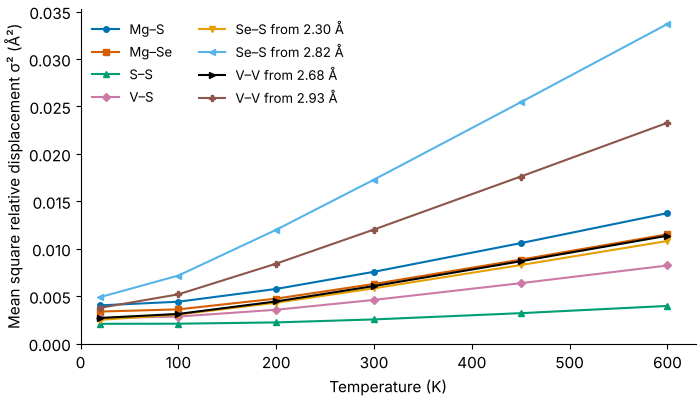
The mean σ² of each kind of near contact in F1. A stiff bond has a small value that rises slowly.

#### Pair distribution

Every pair within 13.5 Å adds a Gaussian of variance σ² at its distance. With ρᵢⱼ(r) the pairs of two elements per Å and per atom, each counted from both of its atoms, ρ the atoms per Å³ and w an element's weight, G(r) = Σ wᵢ·wⱼ·ρᵢⱼ(r)/(⟨w⟩²·r) − 4πr·ρ. Here ρ = 1/19.236. For X-rays w is taken as the atomic number, and for neutrons it is the natural element's scattering length in pymatgen's table. That length is negative for V, whose pairs with the other elements give negative peaks. At 300 K, in 1/Å²:

| r (Å) | X-rays | neutrons |
| --- | --- | --- |
| 1.20 | −0.78 | −0.78 |
| 1.30 | −0.85 | −0.85 |
| 1.40 | −0.91 | −0.91 |
| 1.50 | −0.98 | −0.98 |
| 1.60 | −1.05 | −1.05 |
| 1.70 | −1.11 | −1.11 |
| 1.80 | −1.18 | −1.18 |
| 1.90 | −1.24 | −1.24 |
| 2.00 | −1.19 | −1.19 |
| 2.10 | −1.10 | −1.11 |
| 2.20 | −0.74 | −1.16 |
| 2.30 | 2.82 | 0.04 |
| 2.40 | 4.59 | 2.43 |
| 2.50 | 2.79 | 2.75 |
| 2.60 | 0.09 | 1.06 |
| 2.70 | −0.65 | −0.64 |
| 2.80 | −0.98 | −1.20 |
| 2.90 | −0.79 | −1.15 |
| 3.00 | −0.74 | −1.16 |
| 3.10 | −0.78 | −1.10 |
| 3.20 | −0.35 | −0.45 |
| 3.30 | 0.41 | 0.65 |
| 3.40 | 0.28 | 0.78 |
| 3.50 | −0.43 | 0.24 |
| 3.60 | −0.25 | 0.35 |
| 3.70 | 0.64 | 0.86 |
| 3.80 | 1.20 | 1.35 |
| 3.90 | 1.31 | 1.64 |
| 4.00 | 1.43 | 1.69 |
| 4.10 | 1.08 | 1.39 |
| 4.20 | 0.40 | 0.84 |
| 4.30 | −0.18 | 0.22 |
| 4.40 | −0.66 | −0.21 |
| 4.50 | −1.01 | −0.37 |
| 4.60 | −1.04 | −0.17 |
| 4.70 | −0.65 | 0.29 |
| 4.80 | −0.38 | −0.03 |
| 4.90 | −0.11 | −0.90 |
| 5.00 | −0.08 | −1.46 |
| 5.10 | −0.32 | −1.72 |
| 5.20 | −0.75 | −1.86 |
| 5.30 | −0.95 | −1.84 |
| 5.40 | −0.74 | −1.57 |
| 5.50 | −0.27 | −1.16 |
| 5.60 | 0.37 | −0.37 |
| 5.70 | 1.20 | 0.87 |
| 5.80 | 1.62 | 1.58 |
| 5.90 | 1.14 | 1.31 |
| 6.00 | 0.51 | 0.90 |
| 6.10 | 0.09 | 0.54 |
| 6.20 | −0.50 | −0.09 |
| 6.30 | −1.05 | −0.65 |
| 6.40 | −1.20 | −0.61 |
| 6.50 | −0.40 | 0.49 |
| 6.60 | 1.35 | 2.18 |
| 6.70 | 1.69 | 2.50 |
| 6.80 | 0.41 | 1.27 |
| 6.90 | −0.15 | 0.34 |
| 7.00 | 0.01 | 0.17 |
| 7.10 | 0.14 | −0.01 |
| 7.20 | 0.02 | −0.48 |
| 7.30 | −0.34 | −0.94 |
| 7.40 | −0.65 | −1.22 |
| 7.50 | −0.67 | −1.16 |
| 7.60 | −0.62 | −0.90 |
| 7.70 | −0.76 | −0.70 |
| 7.80 | −0.78 | −0.38 |
| 7.90 | −0.52 | 0.02 |
| 8.00 | −0.12 | 0.29 |

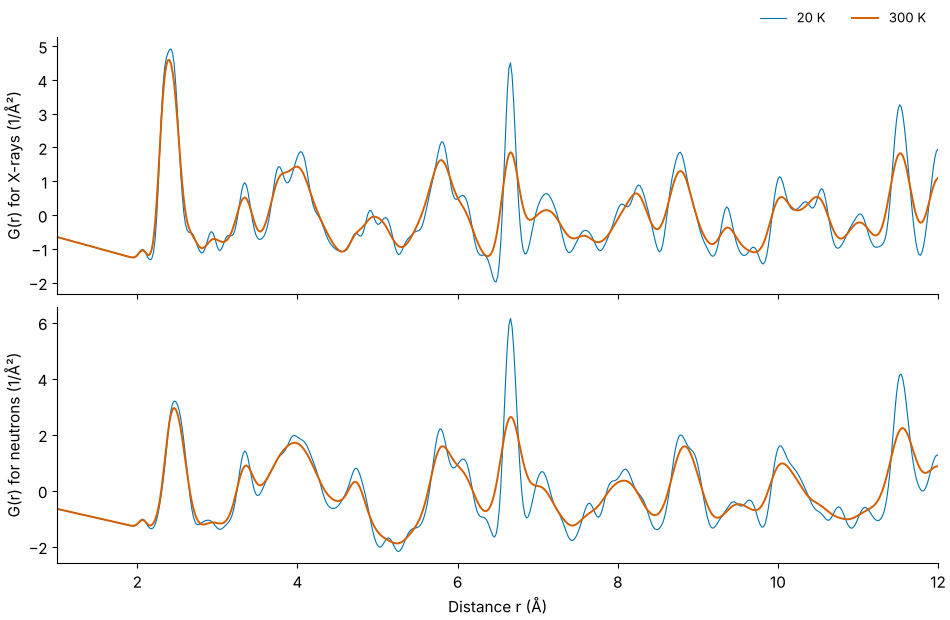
The reduced pair distribution function of F1 at 20 and 300 K, weighted for X-rays and for neutrons. The peaks' widths come from harmonic vibration alone, with no instrument's blur.

#### Kinetic energies and isotopes

An atom's kinetic energy K is half of its share of every mode's energy, and its mean force constant is its mass times its mean square angular frequency. K exceeds the classical 3kT/2 by an amount that, when hot, goes as the force constant over the mass, so among one element's sites the stiffest draws the heavy isotopes most. Modes too soft to count elsewhere are given their classical energy here. For a nominal isotope one unit heavier than the element's mean mass m, whether or not it has one, ln β = (K/kT − 3/2)/(m + 1), to first order in the mass. For the first site below at 300 K that is (44.587/25.852 − 1.5)/(24.30 + 1) = 8.88×10⁻³. Between two phases at equilibrium the difference of their 1000 ln β is the vibrational part of the fractionation, per thousand. In the heaviest elements the nucleus's size matters more.

| Element | Atoms | Nearest neighbour (Å) | K at 20 K (meV) | K at 300 K | K at 600 K | Force constant (N/m) | 1000 ln β at 300 K | At 600 K |
| --- | --- | --- | --- | --- | --- | --- | --- | --- |
| Mg | 1 | 2.351 | 24.402 | 44.587 | 80.560 | 117 | 8.88 | 2.30 |
| Mg | 1 | 2.383 | 22.191 | 43.871 | 80.187 | 103 | 7.78 | 2.01 |
| Mg | 1 | 2.411 | 20.207 | 43.142 | 79.803 | 87 | 6.67 | 1.72 |
| Mg | 1 | 2.392 | 23.060 | 44.042 | 80.269 | 106 | 8.05 | 2.07 |
| Mg | 1 | 2.421 | 20.834 | 43.051 | 79.746 | 85 | 6.53 | 1.67 |
| S | 1 | 2.070 | 29.664 | 46.857 | 81.778 | 218 | 9.45 | 2.47 |
| S | 1 | 2.316 | 25.404 | 44.811 | 80.672 | 160 | 7.06 | 1.82 |
| S | 1 | 2.294 | 24.889 | 44.518 | 80.513 | 152 | 6.72 | 1.73 |
| S | 1 | 2.309 | 26.994 | 45.584 | 81.087 | 182 | 7.96 | 2.07 |
| S | 1 | 2.300 | 28.360 | 45.930 | 81.250 | 190 | 8.37 | 2.16 |
| S | 1 | 2.395 | 25.845 | 44.882 | 80.702 | 162 | 7.14 | 1.84 |
| S | 1 | 2.070 | 25.474 | 45.179 | 80.894 | 172 | 7.49 | 1.95 |
| S | 1 | 2.351 | 21.785 | 43.569 | 80.026 | 127 | 5.61 | 1.44 |
| S | 1 | 2.383 | 21.439 | 43.492 | 79.988 | 125 | 5.52 | 1.42 |
| S | 1 | 2.359 | 26.253 | 45.120 | 80.830 | 168 | 7.42 | 1.92 |
| S | 1 | 2.352 | 26.174 | 44.998 | 80.760 | 165 | 7.28 | 1.87 |
| S | 1 | 2.435 | 21.540 | 43.361 | 79.909 | 121 | 5.36 | 1.38 |
| V | 1 | 2.316 | 24.853 | 44.707 | 80.621 | 250 | 4.42 | 1.14 |
| V | 1 | 2.341 | 19.625 | 42.861 | 79.658 | 171 | 3.04 | 0.78 |
| V | 1 | 2.294 | 23.976 | 44.381 | 80.452 | 237 | 4.17 | 1.08 |
| V | 1 | 2.316 | 24.131 | 44.475 | 80.501 | 241 | 4.24 | 1.10 |
| Se | 1 | 2.300 | 12.453 | 40.552 | 78.458 | 114 | 0.86 | 0.22 |

### Limits

As a test, six supercells were drawn from the harmonic phonons' own distribution of displacements, with zero-point motion. This is the rms force that the harmonic constants miss in them, as a share of the whole, at the first of 100, 300 and 600 K where it passes 40%. The test's supercell is smaller than the phonons', and has harmonic constants of its own. A large share need not shift an element's mean frequency much.

| T (K) | All atoms of F1 | Mg | S | V | Se |
| --- | --- | --- | --- | --- | --- |
| 600 | 35% | 44% | 32% | 33% | 50% |

The motion is harmonic, so the peaks are symmetric. These values have no error bar of their own. The potential has no spins, so magnetic order, its heat capacity and its coupling to the lattice are left out. For Se in F1 50% of the rms force isn't harmonic at 600 K, so that element's motion is rough from there. No separate long-range electric term is added to the phonons, so the splitting of longitudinal from transverse optical modes is missing at Γ and rough near it.

